# Simulated properties of YScAl16Hg2O28, polymorph F1

The nominal charges in YScAl16Hg2O28 are Y +3, Sc +3, Al +3, Hg +1 and O -2. A structure search gave the polymorphs and their orderings their names. “The learned potential” is the interatomic potential of that search. Our DFT code, like VASP, is a plane-wave DFT code. These logs supplement a report on the compound, whose other calculations supply the inputs that aren't derived here.

F1-1, one ordering of polymorph F1, as relaxed in r²SCAN+rVV10 with no U, in fractional coordinates:
P1; a 7.263, b 7.423, c 9.759, α 79.6, β 89.0, γ 82.4
Y 0.870 0.151 0.502
Sc 0.927 0.662 0.535
Al 0.813 0.946 0.229
Al 0.460 0.117 0.020
Al 0.949 0.656 0.826
Al 0.331 0.542 0.776
Al 0.589 0.737 0.049
Al 0.188 0.855 0.050
Al 0.698 0.409 0.786
Al 0.087 0.283 0.809
Al 0.320 0.476 0.051
Al 0.950 0.559 0.227
Al 0.459 0.206 0.619
Al 0.821 0.035 0.819
Al 0.121 0.180 0.219
Al 0.734 0.338 0.061
Al 0.204 0.929 0.771
Al 0.575 0.801 0.774
Hg 0.332 0.855 0.405
Hg 0.481 0.531 0.386
O 0.503 0.297 0.120
O 0.824 0.893 0.411
O 0.766 0.802 0.905
O 0.985 0.889 0.697
O 0.618 0.924 0.137
O 0.105 0.526 0.705
O 0.162 0.682 0.918
O 0.258 0.042 0.124
O 0.372 0.670 0.123
O 0.533 0.563 0.898
O 0.563 0.246 0.452
O 0.416 0.922 0.914
O 0.748 0.641 0.695
O 0.897 0.422 0.912
O 0.999 0.790 0.174
O 0.917 0.484 0.407
O 0.284 0.329 0.913
O 0.494 0.406 0.684
O 0.134 0.415 0.169
O 0.873 0.259 0.705
O 0.673 0.190 0.920
O 0.745 0.543 0.140
O 0.144 0.104 0.397
O 0.053 0.036 0.904
O 0.240 0.158 0.685
O 0.880 0.170 0.185
O 0.364 0.778 0.691
O 0.633 0.024 0.689
Y has 7 O at 2.23–2.63 Å; Sc has 4 O at 1.98–2.14 Å; Al has 4 to 6 O at 1.72–2.15 Å (uncounted ones from 2.16); Hg has 1 O at 2.10–2.14 Å.
By those neighbours, no two Y share an anion; no two Sc share an anion; the Al polyhedra share corners and edges with one another and form sheets; no two Hg share an anion. All the bonds between cations and anions together form a three-dimensional network.

A calculation below may use another cell or other axes, or relax the structure again.

## Charges and bonding of YScAl16Hg2O28 in polymorph F1

Values are for ordering F1-1 (P1) alone. It stands for 100% of this polymorph's weight at 300 K, which includes any orderings that have no DFT of their own.

Bader's analysis divides space at the surfaces across which the electron density has no gradient, so that each nucleus has a basin. The basins were found in the density of all electrons, rebuilt from the projector-augmented waves, with the weights of Yu and Trinkle in critic2. The smooth valence density was then added up in them, since a grid can't resolve the cusps at the nuclei.

The cell has 48 atoms, and these vectors in Å, which fix the axes x, y and z and all fractional coordinates: a₁ = (7.2627, -0.0026, 0.0068); a₂ = (0.9826, 7.3576, 0.0091); a₃ = (0.1626, 1.7368, 9.6022). The density is that of r²SCAN+rVV10 in VASP at 600 eV, on a 3×3×2 mesh of k-points, and is tabulated on a grid of 128×128×180 points.

```
       N       E                     dE             d eps       ncg     rms          rms(c)
DAV:   1    -0.550739897975E+03   -0.55074E+03   -0.10985E+01  5464   0.172E+01    0.605E+00
DAV:   2    -0.550640619862E+03    0.99278E-01   -0.68353E-01  6824   0.530E+00    0.536E+00
DAV:   3    -0.550624547347E+03    0.16073E-01   -0.13827E-01  6816   0.190E+00    0.253E+00
DAV:   4    -0.550623447305E+03    0.11000E-02   -0.34253E-02  6744   0.110E+00    0.810E-01
DAV:   5    -0.550621953306E+03    0.14940E-02   -0.76168E-03  6512   0.466E-01    0.241E-01
DAV:   6    -0.550621989303E+03   -0.35996E-04   -0.10486E-03  6080   0.191E-01    0.164E-01
DAV:   7    -0.550621926783E+03    0.62519E-04   -0.21473E-04  6016   0.103E-01    0.384E-02
DAV:   8    -0.550621922211E+03    0.45724E-05   -0.23894E-05  3472   0.419E-02
   1 F= -.55062192E+03 E0= -.55062192E+03  d E =-.171943E-37
```

This is critic2's table, with the atoms in order of atomic number. Volumes are in bohr³, each of 0.14818 Å³. The last column has the valence electrons in each basin, and the columns cp, ncp and mult, which label the sites, aren't used. Nor are Pop and Lap, the sums of the whole density and its Laplacian, which the cusps spoil.

```
* Integrated atomic properties
# Integrable properties 1 to 4
# Id   cp   ncp   Name  Z   mult     Volume            Pop             Lap          electrons
  1    1    1      O    8   --   9.61586091E+01  9.67639043E+00 -1.32083395E-01  7.64779397E+00
  2    2    2      O    8   --   1.11043496E+02  9.49573129E+00  5.72372939E-01  7.49675457E+00
  3    3    3      O    8   --   8.17282601E+01  9.75078962E+00 -8.40941336E-02  7.68556263E+00
  4    4    4      O    8   --   8.75047268E+01  9.66375958E+00 -1.39743501E-01  7.63372130E+00
  5    5    5      O    8   --   9.82872716E+01  9.68138124E+00  1.11036454E-01  7.65316733E+00
  6    6    6      O    8   --   8.99658310E+01  9.63603228E+00 -2.74313885E-02  7.62418302E+00
  7    7    7      O    8   --   8.29184643E+01  9.71505949E+00  7.24688610E-02  7.69809805E+00
  8    8    8      O    8   --   8.89336970E+01  9.68338220E+00  3.55770041E-02  7.64473528E+00
  9    9    9      O    8   --   8.40561334E+01  9.65215378E+00  1.04090318E+00  7.62750217E+00
  10   10   10     O    8   --   7.74568750E+01  9.72992561E+00  1.52434184E-01  7.70232367E+00
  11   11   11     O    8   --   1.12195925E+02  9.35565020E+00 -2.08398255E-01  7.35355527E+00
  12   12   12     O    8   --   8.19399762E+01  9.71882308E+00  4.58929282E-02  7.69409412E+00
  13   13   13     O    8   --   8.65296508E+01  9.66282787E+00 -3.01614575E-02  7.58129704E+00
  14   14   14     O    8   --   8.49432385E+01  9.74244488E+00  3.64705313E-02  7.67948513E+00
  15   15   15     O    8   --   1.02525697E+02  9.72896127E+00 -7.26443054E-02  7.67273930E+00
  16   16   16     O    8   --   1.21421667E+02  9.50675166E+00 -1.60455118E-01  7.49968770E+00
  17   17   17     O    8   --   8.45030613E+01  9.69810474E+00  4.94691154E-01  7.68166028E+00
  18   18   18     O    8   --   9.15880664E+01  9.73957782E+00  2.69874408E-01  7.65965823E+00
  19   19   19     O    8   --   1.00271438E+02  9.71161787E+00 -3.21247011E-01  7.66443271E+00
  20   20   20     O    8   --   8.37755472E+01  9.69346329E+00 -1.75525877E-01  7.63756709E+00
  21   21   21     O    8   --   8.40979052E+01  9.70950507E+00 -9.65820587E-02  7.68348601E+00
  22   22   22     O    8   --   9.37968880E+01  9.67622287E+00  2.45870202E-01  7.65500609E+00
  23   23   23     O    8   --   1.05593754E+02  9.38294921E+00 -2.84546568E-02  7.39259314E+00
  24   24   24     O    8   --   8.54871477E+01  9.69824120E+00 -5.20559656E-02  7.68112793E+00
  25   25   25     O    8   --   1.02695392E+02  9.69681865E+00  3.45793314E-01  7.66061879E+00
  26   26   26     O    8   --   1.00355524E+02  9.70081793E+00 -6.65197917E-02  7.67101963E+00
  27   27   27     O    8   --   9.09721202E+01  9.66003105E+00 -2.71958348E-01  7.64518779E+00
  28   28   28     O    8   --   8.95462682E+01  9.78546033E+00 -6.98264326E-02  7.65000855E+00
  29   29   29     Al   13  --   2.49279809E+01  1.07173719E+01 -1.85435236E-01  5.20565283E-01
  30   30   30     Al   13  --   2.24337971E+01  1.05637227E+01  2.61254214E-01  4.79661343E-01
  31   31   31     Al   13  --   2.17880231E+01  1.03892828E+01 -3.17575306E-02  4.92196598E-01
  32   32   32     Al   13  --   2.15263065E+01  1.02780483E+01 -9.66371438E-02  4.93092402E-01
  33   33   33     Al   13  --   2.20016884E+01  1.03236013E+01 -1.16910868E-01  4.86139357E-01
  34   34   34     Al   13  --   2.25489944E+01  1.04261067E+01 -7.32956298E-02  4.80405902E-01
  35   35   35     Al   13  --   2.10410467E+01  1.03151827E+01  5.30363791E-02  4.92094445E-01
  36   36   36     Al   13  --   2.24027352E+01  1.03986851E+01 -6.49642073E-03  4.82416216E-01
  37   37   37     Al   13  --   2.18929903E+01  1.09858340E+01 -1.25013423E+00  4.89536922E-01
  38   38   38     Al   13  --   2.44607325E+01  1.03510611E+01 -1.26544016E-01  5.20669686E-01
  39   39   39     Al   13  --   2.58025086E+01  1.03494902E+01 -2.55289587E-01  5.19831461E-01
  40   40   40     Al   13  --   2.17679162E+01  1.03468765E+01  9.86365521E-02  4.88536688E-01
  41   41   41     Al   13  --   2.38246126E+01  1.03570233E+01  3.37963322E-01  5.22395247E-01
  42   42   42     Al   13  --   2.29563621E+01  1.05501207E+01 -3.39366631E-01  4.89161437E-01
  43   43   43     Al   13  --   2.18121390E+01  1.08478411E+01 -1.80571995E-01  4.97708241E-01
  44   44   44     Al   13  --   2.14206209E+01  1.02981585E+01  7.42953972E-03  4.92866744E-01
  45   45   45     Sc   21  --   6.70402109E+01  1.84408108E+01  1.82823982E-01  8.91089185E+00
  46   46   46     Y    39  --   8.67862721E+01  3.52222899E+01  7.48670014E-03  8.71065470E+00
  47   47   47     Hg   80  --   1.76151805E+02  7.51313135E+01 -9.39040582E-03  1.94758311E+01
  48   48   48     Hg   80  --   1.69148887E+02  7.59052102E+01  2.36995535E-01  1.93782780E+01
------------------------------------------------------------------------------------------------
  Sum                            3.46202826E+03  6.42750906E+02  6.54670762E-13  2.78000000E+02
```

critic2 took 8.4 s, reading the grids included, with 16 threads (Intel(R) Xeon(R) Processor).

The basins hold 278.000 of the cell's 278 valence electrons, and fill 513.02 of its 513.02 Å³. An atom's charge is the valence count that the calculation gives it, less the electrons N in its basin. Its radius is that of a sphere of the basin's volume.

| Site | Atoms | Fractional position | Valence | N | Charge (e) | Volume (Å³) | Radius (Å) |
| --- | --- | --- | --- | --- | --- | --- | --- |
| Y | 1 | 0.870 0.151 0.502 | 11 | 8.711 | +2.289 | 12.86 | 1.45 |
| Sc | 1 | 0.927 0.662 0.535 | 11 | 8.911 | +2.089 | 9.93 | 1.33 |
| Al1 | 1 | 0.813 0.946 0.229 | 3 | 0.521 | +2.479 | 3.69 | 0.96 |
| Al2 | 1 | 0.460 0.117 0.020 | 3 | 0.480 | +2.520 | 3.32 | 0.93 |
| Al3 | 1 | 0.949 0.656 0.826 | 3 | 0.492 | +2.508 | 3.23 | 0.92 |
| Al4 | 1 | 0.331 0.542 0.776 | 3 | 0.493 | +2.507 | 3.19 | 0.91 |
| Al5 | 1 | 0.589 0.737 0.049 | 3 | 0.486 | +2.514 | 3.26 | 0.92 |
| Al6 | 1 | 0.188 0.855 0.050 | 3 | 0.480 | +2.520 | 3.34 | 0.93 |
| Al7 | 1 | 0.698 0.409 0.786 | 3 | 0.492 | +2.508 | 3.12 | 0.91 |
| Al8 | 1 | 0.087 0.283 0.809 | 3 | 0.482 | +2.518 | 3.32 | 0.93 |
| Al9 | 1 | 0.320 0.476 0.051 | 3 | 0.489 | +2.510 | 3.24 | 0.92 |
| Al10 | 1 | 0.950 0.559 0.227 | 3 | 0.521 | +2.479 | 3.62 | 0.95 |
| Al11 | 1 | 0.459 0.206 0.619 | 3 | 0.520 | +2.480 | 3.82 | 0.97 |
| Al12 | 1 | 0.821 0.035 0.819 | 3 | 0.488 | +2.511 | 3.23 | 0.92 |
| Al13 | 1 | 0.121 0.180 0.219 | 3 | 0.522 | +2.478 | 3.53 | 0.94 |
| Al14 | 1 | 0.734 0.338 0.061 | 3 | 0.489 | +2.511 | 3.40 | 0.93 |
| Al15 | 1 | 0.204 0.929 0.771 | 3 | 0.498 | +2.502 | 3.23 | 0.92 |
| Al16 | 1 | 0.575 0.801 0.774 | 3 | 0.493 | +2.507 | 3.17 | 0.91 |
| Hg1 | 1 | 0.332 0.855 0.405 | 20 | 19.476 | +0.524 | 26.10 | 1.84 |
| Hg2 | 1 | 0.481 0.531 0.386 | 20 | 19.378 | +0.622 | 25.07 | 1.82 |
| O1 | 1 | 0.503 0.297 0.120 | 6 | 7.648 | -1.648 | 14.25 | 1.50 |
| O2 | 1 | 0.824 0.893 0.411 | 6 | 7.497 | -1.497 | 16.45 | 1.58 |
| O3 | 1 | 0.766 0.802 0.905 | 6 | 7.686 | -1.686 | 12.11 | 1.42 |
| O4 | 1 | 0.985 0.889 0.697 | 6 | 7.634 | -1.634 | 12.97 | 1.46 |
| O5 | 1 | 0.618 0.924 0.137 | 6 | 7.653 | -1.653 | 14.56 | 1.51 |
| O6 | 1 | 0.105 0.526 0.705 | 6 | 7.624 | -1.624 | 13.33 | 1.47 |
| O7 | 1 | 0.162 0.682 0.918 | 6 | 7.698 | -1.698 | 12.29 | 1.43 |
| O8 | 1 | 0.258 0.042 0.124 | 6 | 7.645 | -1.645 | 13.18 | 1.47 |
| O9 | 1 | 0.372 0.670 0.123 | 6 | 7.628 | -1.628 | 12.46 | 1.44 |
| O10 | 1 | 0.533 0.563 0.898 | 6 | 7.702 | -1.702 | 11.48 | 1.40 |
| O11 | 1 | 0.563 0.246 0.452 | 6 | 7.354 | -1.354 | 16.63 | 1.58 |
| O12 | 1 | 0.416 0.922 0.914 | 6 | 7.694 | -1.694 | 12.14 | 1.43 |
| O13 | 1 | 0.748 0.641 0.695 | 6 | 7.581 | -1.581 | 12.82 | 1.45 |
| O14 | 1 | 0.897 0.422 0.912 | 6 | 7.679 | -1.679 | 12.59 | 1.44 |
| O15 | 1 | 0.999 0.790 0.174 | 6 | 7.673 | -1.673 | 15.19 | 1.54 |
| O16 | 1 | 0.917 0.484 0.407 | 6 | 7.500 | -1.500 | 17.99 | 1.63 |
| O17 | 1 | 0.284 0.329 0.913 | 6 | 7.682 | -1.682 | 12.52 | 1.44 |
| O18 | 1 | 0.494 0.406 0.684 | 6 | 7.660 | -1.660 | 13.57 | 1.48 |
| O19 | 1 | 0.134 0.415 0.169 | 6 | 7.664 | -1.664 | 14.86 | 1.53 |
| O20 | 1 | 0.873 0.259 0.705 | 6 | 7.638 | -1.638 | 12.41 | 1.44 |
| O21 | 1 | 0.673 0.190 0.920 | 6 | 7.684 | -1.684 | 12.46 | 1.44 |
| O22 | 1 | 0.745 0.543 0.140 | 6 | 7.655 | -1.655 | 13.90 | 1.49 |
| O23 | 1 | 0.144 0.104 0.397 | 6 | 7.393 | -1.393 | 15.65 | 1.55 |
| O24 | 1 | 0.053 0.036 0.904 | 6 | 7.681 | -1.681 | 12.67 | 1.45 |
| O25 | 1 | 0.240 0.158 0.685 | 6 | 7.661 | -1.661 | 15.22 | 1.54 |
| O26 | 1 | 0.880 0.170 0.185 | 6 | 7.671 | -1.671 | 14.87 | 1.53 |
| O27 | 1 | 0.364 0.778 0.691 | 6 | 7.645 | -1.645 | 13.48 | 1.48 |
| O28 | 1 | 0.633 0.024 0.689 | 6 | 7.650 | -1.650 | 13.27 | 1.47 |

For an error bar the charges were found again in r²SCAN with lighter settings: 500 eV, a 2×2×1 mesh, a grid of 100×108×144 points and no rVV10.

```
* Integrated atomic properties
# Integrable properties 1 to 4
# Id   cp   ncp   Name  Z   mult     Volume            Pop             Lap          electrons
  1    1    1      O    8   --   9.60721831E+01  9.66460559E+00  4.66761415E-01  7.64580610E+00
  2    2    2      O    8   --   1.10797574E+02  9.45666295E+00 -8.58122098E-01  7.49424314E+00
  3    3    3      O    8   --   8.15680912E+01  9.67097669E+00  2.76819494E-01  7.68300035E+00
  4    4    4      O    8   --   8.74044422E+01  9.62461516E+00 -3.64050506E-01  7.63203342E+00
  5    5    5      O    8   --   9.81802483E+01  9.69950724E+00 -5.68004255E-03  7.65127552E+00
  6    6    6      O    8   --   8.97619647E+01  9.60067882E+00 -1.53443999E-01  7.62232443E+00
  7    7    7      O    8   --   8.28281892E+01  9.74111277E+00  2.72757158E-02  7.69569522E+00
  8    8    8      O    8   --   8.87880813E+01  9.66008722E+00  1.46315252E-01  7.64162761E+00
  9    9    9      O    8   --   8.38661676E+01  9.65707135E+00 -1.79043390E-01  7.62370986E+00
  10   10   10     O    8   --   7.73326526E+01  9.70087667E+00 -2.54238179E-01  7.69958152E+00
  11   11   11     O    8   --   1.12326368E+02  9.36101759E+00 -8.66538683E-01  7.35473176E+00
  12   12   12     O    8   --   8.17324251E+01  9.65658461E+00  1.08315622E-02  7.69018755E+00
  13   13   13     O    8   --   8.64082316E+01  9.70410222E+00  1.24636404E-01  7.57959982E+00
  14   14   14     O    8   --   8.47634989E+01  9.65920263E+00  3.34037712E-01  7.67713168E+00
  15   15   15     O    8   --   1.02406006E+02  9.77101286E+00 -1.83411909E-01  7.67022919E+00
  16   16   16     O    8   --   1.21457505E+02  9.48828279E+00 -2.06882226E-01  7.49880909E+00
  17   17   17     O    8   --   8.44120071E+01  9.64966372E+00 -6.69692567E-02  7.68003227E+00
  18   18   18     O    8   --   9.14366017E+01  9.65396168E+00  3.62078879E-01  7.65654568E+00
  19   19   19     O    8   --   1.00056945E+02  9.68460084E+00  2.53196994E-02  7.66051675E+00
  20   20   20     O    8   --   8.37379349E+01  9.63651715E+00 -1.16153702E-01  7.63688742E+00
  21   21   21     O    8   --   8.40937928E+01  9.66044959E+00  2.29694408E-01  7.68301004E+00
  22   22   22     O    8   --   9.36677260E+01  9.65276258E+00 -3.19889765E-01  7.65262682E+00
  23   23   23     O    8   --   1.05450416E+02  9.37059891E+00  6.66430726E-02  7.39209961E+00
  24   24   24     O    8   --   8.53800287E+01  9.74826777E+00 -1.95165113E-01  7.67895257E+00
  25   25   25     O    8   --   1.02488844E+02  9.71949342E+00 -1.57443712E-01  7.65801981E+00
  26   26   26     O    8   --   1.00279640E+02  9.69931176E+00  5.76601580E-01  7.66833877E+00
  27   27   27     O    8   --   9.08123989E+01  9.64084060E+00  2.43033801E-01  7.64144137E+00
  28   28   28     O    8   --   8.94795151E+01  9.65474774E+00 -1.84757743E-01  7.64823861E+00
  29   29   29     Al   13  --   2.51586566E+01  1.05443440E+01  6.11375182E-01  5.24854465E-01
  30   30   30     Al   13  --   2.26362536E+01  1.06331760E+01 -6.87557250E-01  4.83773994E-01
  31   31   31     Al   13  --   2.19663203E+01  1.12888258E+01  5.38330745E-02  4.96009303E-01
  32   32   32     Al   13  --   2.16804368E+01  1.03133549E+01  1.95536409E-01  4.96614627E-01
  33   33   33     Al   13  --   2.21867591E+01  1.05313446E+01  1.80566123E-01  4.90038730E-01
  34   34   34     Al   13  --   2.27381654E+01  1.04134725E+01 -1.29335295E-01  4.84336210E-01
  35   35   35     Al   13  --   2.11876522E+01  1.06092403E+01 -1.67441660E-01  4.95492466E-01
  36   36   36     Al   13  --   2.26193813E+01  1.01771600E+01 -5.39124336E-02  4.86641143E-01
  37   37   37     Al   13  --   2.20938918E+01  1.03425024E+01 -2.60487337E-02  4.94002388E-01
  38   38   38     Al   13  --   2.47367037E+01  1.05729883E+01  4.73050875E-01  5.25323977E-01
  39   39   39     Al   13  --   2.58898686E+01  1.07606368E+01 -6.26041977E-02  5.22821200E-01
  40   40   40     Al   13  --   2.19633183E+01  1.09293955E+01 -1.13450737E-02  4.92530170E-01
  41   41   41     Al   13  --   2.41079411E+01  1.02937334E+01 -3.80273378E-01  5.27469413E-01
  42   42   42     Al   13  --   2.31313575E+01  1.01905182E+01 -2.76363458E-01  4.92501326E-01
  43   43   43     Al   13  --   2.19956877E+01  1.02755714E+01  1.26550664E-01  5.01811179E-01
  44   44   44     Al   13  --   2.15854839E+01  1.01100256E+01  3.72406947E-02  4.96434161E-01
  45   45   45     Sc   21  --   6.72974836E+01  1.82046123E+01  1.48386157E-02  8.91218112E+00
  46   46   46     Y    39  --   8.68085734E+01  3.59726236E+01  7.43993105E-02  8.70971664E+00
  47   47   47     Hg   80  --   1.76142640E+02  7.39495115E+01  7.05389543E-01  1.94744655E+01
  48   48   48     Hg   80  --   1.69112206E+02  7.46150825E+01  5.43842317E-01  1.93762794E+01
------------------------------------------------------------------------------------------------
  Sum                            3.46202826E+03  6.40615732E+02 -7.66386954E-13  2.77999993E+02
```

critic2 took 6.6 s, reading the grids included, with 16 threads (AMD EPYC).

Then they were found with those settings in the hybrid HSE06.

```
       N       E                     dE             d eps       ncg     rms          rms(c)
DAV:   1    -0.423353152839E+03   -0.42335E+03   -0.51038E+00  1772   0.104E+01    0.155E+01
DAV:   2    -0.423399271668E+03   -0.46119E-01   -0.51675E-01  2316   0.362E+00    0.210E+01
DAV:   3    -0.423381597498E+03    0.17674E-01   -0.64084E-02  2196   0.138E+00    0.169E+01
DAV:   4    -0.423376768706E+03    0.48288E-02   -0.16533E-02  2092   0.617E-01    0.129E+01
DAV:   5    -0.423374437031E+03    0.23317E-02   -0.16248E-03   852   0.313E-01    0.966E+00
DAV:   6    -0.423373060040E+03    0.13770E-02   -0.24123E-03   992   0.354E-01    0.724E+00
DAV:   7    -0.423372291241E+03    0.76880E-03   -0.10966E-03   788   0.339E-01    0.542E+00
DAV:   8    -0.423371921515E+03    0.36973E-03   -0.18007E-03   800   0.327E-01    0.405E+00
DAV:   9    -0.423371713114E+03    0.20840E-03   -0.96244E-04   728   0.338E-01    0.303E+00
DAV:  10    -0.423371613177E+03    0.99937E-04   -0.98890E-04   696   0.296E-01    0.226E+00
DAV:  11    -0.423371578422E+03    0.34755E-04   -0.85892E-04   692   0.328E-01    0.168E+00
DAV:  12    -0.423371580742E+03   -0.23196E-05   -0.80147E-04   668   0.268E-01    0.125E+00
DAV:  13    -0.423371602089E+03   -0.21347E-04   -0.67582E-04   656   0.296E-01    0.928E-01
DAV:  14    -0.423371635960E+03   -0.33871E-04   -0.64304E-04   676   0.233E-01
   1 F= -.42337164E+03 E0= -.42337164E+03  d E =-.167284E-70
```

```
* Integrated atomic properties
# Integrable properties 1 to 4
# Id   cp   ncp   Name  Z   mult     Volume            Pop             Lap          electrons
  1    1    1      O    8   --   9.61113251E+01  9.65946290E+00  4.71516695E-01  7.64087407E+00
  2    2    2      O    8   --   1.11175403E+02  9.47254974E+00 -6.41188529E-01  7.51117793E+00
  3    3    3      O    8   --   8.14965610E+01  9.66477115E+00  2.62212436E-01  7.67630981E+00
  4    4    4      O    8   --   8.74409684E+01  9.62475456E+00 -3.20866956E-01  7.63204222E+00
  5    5    5      O    8   --   9.81063076E+01  9.69445144E+00  2.32487395E-03  7.64654406E+00
  6    6    6      O    8   --   8.97779650E+01  9.60155188E+00 -1.59752429E-01  7.62322326E+00
  7    7    7      O    8   --   8.27499371E+01  9.73550236E+00  3.59488888E-02  7.68960298E+00
  8    8    8      O    8   --   8.87688983E+01  9.65535092E+00  1.52766653E-01  7.63715366E+00
  9    9    9      O    8   --   8.39179396E+01  9.65562665E+00 -1.75292895E-01  7.62240800E+00
  10   10   10     O    8   --   7.72563524E+01  9.69597266E+00 -2.77819562E-01  7.69417567E+00
  11   11   11     O    8   --   1.12994541E+02  9.37705006E+00 -7.91145007E-01  7.37205250E+00
  12   12   12     O    8   --   8.16635405E+01  9.65137954E+00  3.47402405E-02  7.68444128E+00
  13   13   13     O    8   --   8.64908430E+01  9.70941121E+00  1.19163115E-01  7.58499186E+00
  14   14   14     O    8   --   8.46934644E+01  9.65330130E+00  3.47997781E-01  7.67072490E+00
  15   15   15     O    8   --   1.02290899E+02  9.76494582E+00 -1.71511103E-01  7.66465061E+00
  16   16   16     O    8   --   1.21946108E+02  9.50434702E+00 -8.81269214E-02  7.51598620E+00
  17   17   17     O    8   --   8.43370136E+01  9.64356206E+00 -6.28775713E-02  7.67341238E+00
  18   18   18     O    8   --   9.13825836E+01  9.64902850E+00  3.65770527E-01  7.65176663E+00
  19   19   19     O    8   --   9.99462317E+01  9.67738019E+00  1.91169155E-02  7.65387909E+00
  20   20   20     O    8   --   8.37315073E+01  9.63551653E+00 -9.68353384E-02  7.63579313E+00
  21   21   21     O    8   --   8.40115513E+01  9.65392317E+00  2.16691268E-01  7.67597483E+00
  22   22   22     O    8   --   9.36668831E+01  9.64797961E+00 -3.03774416E-01  7.64811453E+00
  23   23   23     O    8   --   1.05920743E+02  9.38425659E+00  3.84732148E-02  7.40695429E+00
  24   24   24     O    8   --   8.53076778E+01  9.74210847E+00 -1.87549207E-01  7.67230085E+00
  25   25   25     O    8   --   1.02351576E+02  9.71317887E+00 -1.64250289E-01  7.65184199E+00
  26   26   26     O    8   --   1.00176798E+02  9.69280655E+00  5.71902647E-01  7.66230160E+00
  27   27   27     O    8   --   9.08549131E+01  9.63789015E+00  2.47268324E-01  7.63857118E+00
  28   28   28     O    8   --   8.93973966E+01  9.65086374E+00 -2.01049304E-01  7.64435777E+00
  29   29   29     Al   13  --   2.53004461E+01  1.05543985E+01  6.04265146E-01  5.34544160E-01
  30   30   30     Al   13  --   2.27603170E+01  1.06445713E+01 -6.71789704E-01  4.94489920E-01
  31   31   31     Al   13  --   2.20749540E+01  1.13002846E+01  4.57494878E-02  5.06838605E-01
  32   32   32     Al   13  --   2.17771304E+01  1.03243437E+01  1.94001519E-01  5.06992953E-01
  33   33   33     Al   13  --   2.22897756E+01  1.05421556E+01  1.91335939E-01  5.00242617E-01
  34   34   34     Al   13  --   2.28563417E+01  1.04245434E+01 -1.13057852E-01  4.94800461E-01
  35   35   35     Al   13  --   2.12850477E+01  1.06206940E+01 -1.65364846E-01  5.06317602E-01
  36   36   36     Al   13  --   2.27471714E+01  1.01886900E+01 -5.24737745E-02  4.97527593E-01
  37   37   37     Al   13  --   2.21956259E+01  1.03533925E+01 -2.88022189E-02  5.04282030E-01
  38   38   38     Al   13  --   2.48854702E+01  1.05834207E+01  4.62492692E-01  5.35385682E-01
  39   39   39     Al   13  --   2.60045005E+01  1.07704494E+01 -6.50739760E-02  5.32185867E-01
  40   40   40     Al   13  --   2.20767689E+01  1.09408992E+01 -9.06567269E-03  5.03353147E-01
  41   41   41     Al   13  --   2.42249201E+01  1.03036051E+01 -3.80400263E-01  5.36956044E-01
  42   42   42     Al   13  --   2.32424926E+01  1.02011257E+01 -2.86334025E-01  5.02544940E-01
  43   43   43     Al   13  --   2.20942590E+01  1.02864311E+01  1.28117382E-01  5.12079040E-01
  44   44   44     Al   13  --   2.16854557E+01  1.01211618E+01  3.70463628E-02  5.06966894E-01
  45   45   45     Sc   21  --   6.66726457E+01  1.81546354E+01 -2.51910568E-02  8.86230104E+00
  46   46   46     Y    39  --   8.63549479E+01  3.59448625E+01  6.31359117E-03  8.68228778E+00
  47   47   47     Hg   80  --   1.75324537E+02  7.39214688E+01  4.89050399E-01  1.94487714E+01
  48   48   48     Hg   80  --   1.68209525E+02  7.45859747E+01  3.95326819E-01  1.93494983E+01
------------------------------------------------------------------------------------------------
  Sum                            3.46202826E+03  6.40616032E+02 -3.58563179E-12  2.77999993E+02
```

The error bar is the root of the sum of the squares of the two changes in each element's mean. It covers the settings and the choice between these two functionals, and not the choice of how to divide space.

| Element | First run (e) | Lighter settings (e) | HSE06 (e) | ± |
| --- | --- | --- | --- | --- |
| Y | +2.289 | +2.290 | +2.318 | 0.027 |
| Sc | +2.089 | +2.088 | +2.138 | 0.050 |
| Al | +2.503 | +2.499 | +2.489 | 0.011 |
| Hg | +0.573 | +0.575 | +0.601 | 0.026 |
| O | -1.628 | -1.626 | -1.624 | 0.002 |

Hirshfeld's rule divides space otherwise. It shares the density at each point among the atoms in proportion to their free, neutral densities, and usually gives smaller charges. Here it was applied to the smooth valence density of the first run.

```
* Integrated atomic properties
# Integrable properties 1 to 4
# Id   cp   ncp   Name  Z   mult     Volume            Pop             Lap          electrons
  1    1    1      O    8   --   5.33560939E+01  8.35959787E+00 -3.05305780E+00  6.31298735E+00
  2    2    2      O    8   --   5.83386882E+01  8.38789655E+00 -2.73406489E+00  6.38081706E+00
  3    3    3      O    8   --   4.52129672E+01  8.31700558E+00 -3.41060842E+00  6.23498660E+00
  4    4    4      O    8   --   4.85138023E+01  8.32396220E+00 -3.29570203E+00  6.28507785E+00
  5    5    5      O    8   --   5.14695855E+01  8.34057964E+00 -3.11216055E+00  6.29142516E+00
  6    6    6      O    8   --   4.89175775E+01  8.30986154E+00 -3.21482896E+00  6.28570354E+00
  7    7    7      O    8   --   4.48644180E+01  8.26156605E+00 -3.51642009E+00  6.23279742E+00
  8    8    8      O    8   --   4.85147897E+01  8.34700606E+00 -3.11541037E+00  6.28553744E+00
  9    9    9      O    8   --   4.89323903E+01  8.35230583E+00 -3.04580310E+00  6.30925222E+00
  10   10   10     O    8   --   4.30882005E+01  8.26389567E+00 -3.57423054E+00  6.22614993E+00
  11   11   11     O    8   --   6.26270476E+01  8.36264004E+00 -2.41687327E+00  6.35241812E+00
  12   12   12     O    8   --   4.49975327E+01  8.27671086E+00 -3.50508823E+00  6.24301967E+00
  13   13   13     O    8   --   4.79167605E+01  8.37122119E+00 -3.18844359E+00  6.27840106E+00
  14   14   14     O    8   --   4.64806071E+01  8.32579940E+00 -3.39494999E+00  6.24953417E+00
  15   15   15     O    8   --   5.16167894E+01  8.34425174E+00 -3.21586497E+00  6.26881465E+00
  16   16   16     O    8   --   6.05301274E+01  8.38945399E+00 -2.71271020E+00  6.37515700E+00
  17   17   17     O    8   --   4.62200089E+01  8.28207399E+00 -3.40196429E+00  6.25245482E+00
  18   18   18     O    8   --   4.93440822E+01  8.38544008E+00 -3.14320529E+00  6.28291160E+00
  19   19   19     O    8   --   5.08826499E+01  8.33247042E+00 -3.17196148E+00  6.26027361E+00
  20   20   20     O    8   --   4.67524124E+01  8.35181610E+00 -3.30788634E+00  6.28329571E+00
  21   21   21     O    8   --   4.56448090E+01  8.28716615E+00 -3.41760776E+00  6.24646187E+00
  22   22   22     O    8   --   4.98504973E+01  8.32267141E+00 -3.15971664E+00  6.28047949E+00
  23   23   23     O    8   --   5.89881374E+01  8.35246226E+00 -2.52197791E+00  6.35240274E+00
  24   24   24     O    8   --   4.66944667E+01  8.27641571E+00 -3.39567436E+00  6.24543745E+00
  25   25   25     O    8   --   5.20440776E+01  8.33343278E+00 -3.17854055E+00  6.27885363E+00
  26   26   26     O    8   --   5.01017298E+01  8.29768451E+00 -3.27990215E+00  6.24664159E+00
  27   27   27     O    8   --   5.07175244E+01  8.32567516E+00 -3.07265034E+00  6.29186203E+00
  28   28   28     O    8   --   4.80295051E+01  8.42106773E+00 -3.27233545E+00  6.26725556E+00
  29   29   29     Al   13  --   1.07784520E+02  1.27634524E+01  4.58665785E+00  2.60568267E+00
  30   30   30     Al   13  --   8.45388129E+01  1.26969120E+01  5.19136341E+00  2.63670155E+00
  31   31   31     Al   13  --   7.65359673E+01  1.25333971E+01  5.02364439E+00  2.66762441E+00
  32   32   32     Al   13  --   8.08306393E+01  1.24333159E+01  5.01663395E+00  2.67493203E+00
  33   33   33     Al   13  --   8.19449664E+01  1.24702602E+01  5.12630954E+00  2.65930854E+00
  34   34   34     Al   13  --   8.51953289E+01  1.25537192E+01  5.14525570E+00  2.63284347E+00
  35   35   35     Al   13  --   7.63649685E+01  1.24769446E+01  5.02932398E+00  2.68289867E+00
  36   36   36     Al   13  --   8.27614937E+01  1.25203287E+01  5.08973708E+00  2.62930993E+00
  37   37   37     Al   13  --   8.34455494E+01  1.31321016E+01  5.10111263E+00  2.66272841E+00
  38   38   38     Al   13  --   1.06547638E+02  1.24059353E+01  4.60314655E+00  2.61344908E+00
  39   39   39     Al   13  --   1.10182793E+02  1.24041811E+01  4.71868213E+00  2.61319427E+00
  40   40   40     Al   13  --   7.75654984E+01  1.24893796E+01  5.04370856E+00  2.66057649E+00
  41   41   41     Al   13  --   1.03355882E+02  1.24318212E+01  4.70333635E+00  2.63751185E+00
  42   42   42     Al   13  --   8.78073163E+01  1.26482607E+01  5.02433130E+00  2.61355291E+00
  43   43   43     Al   13  --   8.01098770E+01  1.30001229E+01  4.95985047E+00  2.67694152E+00
  44   44   44     Al   13  --   8.00283454E+01  1.24500395E+01  5.01772927E+00  2.67204655E+00
  45   45   45     Sc   21  --   1.52901687E+02  1.99472299E+01  4.14802831E+00  1.03895173E+01
  46   46   46     Y    39  --   1.71191954E+02  3.68940240E+01  5.18011716E+00  1.03547187E+01
  47   47   47     Hg   80  --   1.67219764E+02  7.51691031E+01 -1.28978067E-02  1.95142095E+01
  48   48   48     Hg   80  --   1.65067980E+02  7.60282464E+01  1.33568736E-01  1.95018433E+01
------------------------------------------------------------------------------------------------
  Sum                            3.46202826E+03  6.42750906E+02 -1.77234338E-11  2.78000000E+02
```

critic2 took 20.7 s, reading the grids included, with 16 threads (Intel(R) Xeon(R) Processor).

| Element | Valence | Mean N | Hirshfeld charge (e) | Bader charge (e) |
| --- | --- | --- | --- | --- |
| Y | 11 | 10.355 | +0.645 | +2.289 |
| Sc | 11 | 10.389 | +0.611 | +2.089 |
| Al | 3 | 2.646 | +0.354 | +2.503 |
| Hg | 20 | 19.508 | +0.492 | +0.573 |
| O | 6 | 6.282 | -0.282 | -1.628 |

The nominal charges are oxidation states that were assumed with the composition, and not calculated, so they need not be this structure's. Against them the mean Bader charges are Y +2.29 for +3 (76%), Sc +2.09 for +3 (70%), Al +2.50 for +3 (83%), Hg +0.57 for +1 (57%) and O -1.63 for -2 (81%).

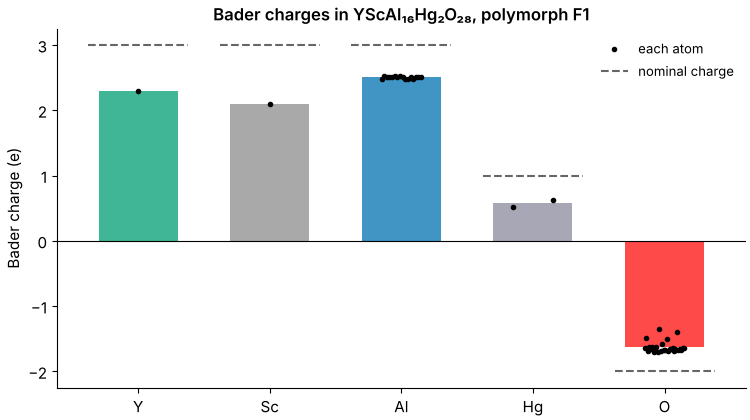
The Bader charge of each atom (dots) and each element's mean (bars), with the assumed nominal charges (dashed).

Neighbours are pairs with no third atom in the sphere that they span, and within 1.2 times either atom's nearest distance, with each distance scaled by the two covalent radii. A contact with under a fifth of the density of the densest one between the same elements is left out, as is one whose line dips twice. Along each pair's straight line the density of all electrons was interpolated, and its least value found. That lies close to the bond critical point of an unbent bond. It is low where closed shells touch, and higher where electrons are shared. Its place divides the distance into two radii.

| Pair | Distance (Å) | In the cell | Least density (e/Å³) | First radius (Å) | Second radius (Å) |
| --- | --- | --- | --- | --- | --- |
| Hg2–O11 | 2.104 | 1 | 0.695 | 1.14 | 0.97 |
| Hg1–O23 | 2.141 | 1 | 0.632 | 1.13 | 1.01 |
| Hg1–Hg2 | 2.543 | 1 | 0.577 | 1.27 | 1.27 |
| Sc–O2 | 1.976 | 1 | 0.679 | 0.99 | 0.99 |
| Sc–O16 | 1.982 | 1 | 0.673 | 0.99 | 0.99 |
| Sc–O13 | 2.003 | 1 | 0.636 | 1.00 | 1.00 |
| Sc–O6 | 2.136 | 1 | 0.453 | 1.07 | 1.07 |
| Sc–O4 | 2.577 | 1 | 0.162 | 1.24 | 1.34 |
| Al13–O8 | 1.718 | 1 | 0.745 | 0.74 | 0.98 |
| Al1–O5 | 1.730 | 1 | 0.723 | 0.74 | 0.99 |
| Al13–O23 | 1.735 | 1 | 0.727 | 0.75 | 0.99 |
| Al13–O19 | 1.742 | 1 | 0.697 | 0.75 | 0.99 |
| Al10–O19 | 1.749 | 1 | 0.681 | 0.75 | 1.00 |
| Al1–O2 | 1.754 | 1 | 0.681 | 0.75 | 1.00 |
| Al10–O22 | 1.760 | 1 | 0.667 | 0.76 | 1.00 |
| Al11–O18 | 1.763 | 1 | 0.658 | 0.74 | 1.02 |
| Al11–O25 | 1.765 | 1 | 0.663 | 0.74 | 1.02 |
| Al10–O16 | 1.766 | 1 | 0.664 | 0.74 | 1.02 |
| Al11–O11 | 1.772 | 1 | 0.667 | 0.74 | 1.03 |
| Al1–O26 | 1.773 | 1 | 0.643 | 0.74 | 1.03 |
| Al11–O28 | 1.773 | 1 | 0.644 | 0.74 | 1.03 |
| Al10–O15 | 1.781 | 1 | 0.633 | 0.75 | 1.03 |
| Al15–O27 | 1.786 | 1 | 0.635 | 0.75 | 1.04 |
| Al4–O18 | 1.787 | 1 | 0.623 | 0.75 | 1.04 |
| Al16–O27 | 1.792 | 1 | 0.627 | 0.75 | 1.04 |
| Al5–O5 | 1.794 | 1 | 0.612 | 0.75 | 1.04 |
| Al9–O9 | 1.794 | 1 | 0.625 | 0.75 | 1.04 |
| Al1–O15 | 1.798 | 1 | 0.603 | 0.76 | 1.04 |
| Al9–O1 | 1.798 | 1 | 0.619 | 0.76 | 1.04 |
| Al13–O26 | 1.800 | 1 | 0.593 | 0.76 | 1.04 |
| Al7–O18 | 1.801 | 1 | 0.600 | 0.76 | 1.04 |
| Al6–O8 | 1.805 | 1 | 0.594 | 0.76 | 1.05 |
| Al15–O25 | 1.807 | 1 | 0.596 | 0.76 | 1.05 |
| Al16–O28 | 1.807 | 1 | 0.594 | 0.76 | 1.05 |
| Al14–O1 | 1.810 | 1 | 0.605 | 0.76 | 1.05 |
| Al9–O19 | 1.811 | 1 | 0.567 | 0.76 | 1.05 |
| Al5–O9 | 1.815 | 1 | 0.592 | 0.76 | 1.05 |
| Al5–O22 | 1.816 | 1 | 0.574 | 0.76 | 1.05 |
| Al14–O26 | 1.817 | 1 | 0.567 | 0.76 | 1.05 |
| Al4–O6 | 1.818 | 1 | 0.579 | 0.76 | 1.05 |
| Al14–O22 | 1.830 | 1 | 0.556 | 0.77 | 1.06 |
| Al4–O27 | 1.837 | 1 | 0.555 | 0.77 | 1.07 |
| Al7–O20 | 1.840 | 1 | 0.547 | 0.77 | 1.07 |
| Al6–O9 | 1.842 | 1 | 0.556 | 0.77 | 1.07 |
| Al15–O4 | 1.843 | 1 | 0.555 | 0.77 | 1.07 |
| Al3–O3 | 1.848 | 1 | 0.537 | 0.78 | 1.07 |
| Al3–O7 | 1.848 | 1 | 0.541 | 0.78 | 1.07 |
| Al2–O1 | 1.849 | 1 | 0.547 | 0.78 | 1.07 |
| Al2–O8 | 1.858 | 1 | 0.513 | 0.78 | 1.08 |
| Al6–O15 | 1.869 | 1 | 0.493 | 0.78 | 1.08 |
| Al12–O3 | 1.869 | 1 | 0.507 | 0.78 | 1.08 |
| Al12–O21 | 1.869 | 1 | 0.510 | 0.78 | 1.08 |
| Al7–O13 | 1.871 | 1 | 0.501 | 0.79 | 1.09 |
| Al16–O13 | 1.871 | 1 | 0.497 | 0.79 | 1.09 |
| Al8–O17 | 1.874 | 1 | 0.506 | 0.79 | 1.09 |
| Al3–O14 | 1.877 | 1 | 0.504 | 0.79 | 1.09 |
| Al15–O24 | 1.892 | 1 | 0.490 | 0.78 | 1.12 |
| Al12–O24 | 1.895 | 1 | 0.480 | 0.80 | 1.10 |
| Al12–O28 | 1.895 | 1 | 0.472 | 0.80 | 1.10 |
| Al2–O21 | 1.904 | 1 | 0.461 | 0.80 | 1.10 |
| Al16–O3 | 1.907 | 1 | 0.467 | 0.78 | 1.13 |
| Al12–O20 | 1.908 | 1 | 0.466 | 0.78 | 1.13 |
| Al8–O25 | 1.910 | 1 | 0.456 | 0.78 | 1.13 |
| Al9–O17 | 1.914 | 1 | 0.454 | 0.78 | 1.13 |
| Al8–O20 | 1.915 | 1 | 0.455 | 0.79 | 1.13 |
| Al2–O5 | 1.919 | 1 | 0.438 | 0.79 | 1.13 |
| Al7–O21 | 1.919 | 1 | 0.451 | 0.79 | 1.13 |
| Al14–O14 | 1.923 | 1 | 0.443 | 0.79 | 1.13 |
| Al8–O6 | 1.925 | 1 | 0.441 | 0.79 | 1.14 |
| Al3–O6 | 1.927 | 1 | 0.446 | 0.79 | 1.14 |
| Al5–O3 | 1.928 | 1 | 0.428 | 0.79 | 1.14 |
| Al7–O14 | 1.938 | 1 | 0.437 | 0.79 | 1.14 |
| Al8–O24 | 1.946 | 1 | 0.420 | 0.80 | 1.15 |
| Al4–O17 | 1.947 | 1 | 0.426 | 0.80 | 1.15 |
| Al4–O10 | 1.948 | 1 | 0.417 | 0.80 | 1.15 |
| Al6–O24 | 1.951 | 1 | 0.410 | 0.80 | 1.15 |
| Al8–O14 | 1.984 | 1 | 0.383 | 0.81 | 1.17 |
| Al3–O13 | 1.987 | 1 | 0.383 | 0.81 | 1.17 |
| Al2–O12 | 1.990 | 1 | 0.377 | 0.82 | 1.17 |
| Al7–O10 | 1.991 | 1 | 0.376 | 0.82 | 1.17 |
| Al3–O4 | 1.992 | 1 | 0.381 | 0.82 | 1.18 |
| Al14–O21 | 1.998 | 1 | 0.371 | 0.82 | 1.18 |
| Al6–O7 | 2.000 | 1 | 0.362 | 0.82 | 1.18 |
| Al16–O10 | 2.015 | 1 | 0.355 | 0.83 | 1.19 |
| Al12–O4 | 2.024 | 1 | 0.354 | 0.83 | 1.19 |
| Al2–O17 | 2.031 | 1 | 0.336 | 0.83 | 1.20 |
| Al16–O12 | 2.031 | 1 | 0.341 | 0.83 | 1.20 |
| Al5–O12 | 2.033 | 1 | 0.341 | 0.83 | 1.20 |
| Al9–O7 | 2.053 | 1 | 0.315 | 0.84 | 1.21 |
| Al15–O12 | 2.084 | 1 | 0.298 | 0.85 | 1.23 |
| Al6–O12 | 2.155 | 1 | 0.254 | 0.86 | 1.29 |
| Al4–O7 | 2.156 | 1 | 0.252 | 0.86 | 1.29 |
| Al15–O7 | 2.165 | 1 | 0.247 | 0.87 | 1.30 |
| Al5–O10 | 2.205 | 1 | 0.220 | 0.88 | 1.32 |
| Al9–O10 | 2.206 | 1 | 0.221 | 0.88 | 1.32 |
| Y–O23 | 2.233 | 1 | 0.464 | 1.16 | 1.07 |
| Y–O20 | 2.273 | 1 | 0.423 | 1.18 | 1.09 |
| Y–O11 | 2.287 | 1 | 0.416 | 1.19 | 1.10 |
| Y–O2 | 2.307 | 1 | 0.389 | 1.20 | 1.11 |
| Y–O4 | 2.526 | 1 | 0.232 | 1.29 | 1.24 |
| Y–O16 | 2.548 | 1 | 0.216 | 1.30 | 1.25 |
| Y–O28 | 2.627 | 1 | 0.183 | 1.34 | 1.29 |
| Al16–Al5 | 2.642 | 1 | 0.193 | 1.56 | 1.08 |
| Al4–Al9 | 2.644 | 1 | 0.189 | 1.56 | 1.08 |
| Al14–Al7 | 2.651 | 1 | 0.195 | 1.06 | 1.59 |
| Al15–Al6 | 2.675 | 1 | 0.189 | 1.58 | 1.10 |

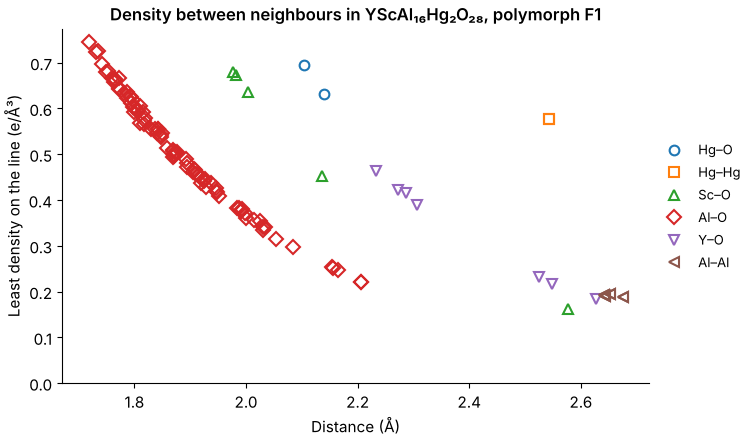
The least electron density on the straight line between each pair of neighbours, against their distance.

This is the density in e/Å³ along the densest contact of each pair of elements, against the share of the way from the first atom to the second.

| Share | Hg–O, 2.10 Å | Hg–Hg, 2.54 Å | Sc–O, 1.98 Å | Al–O, 1.72 Å | Y–O, 2.23 Å | Al–Al, 2.65 Å |
| --- | --- | --- | --- | --- | --- | --- |
| 0.15 | 63.4 | 29.3 | 12.2 | 28.5 | 27.2 | 7.1 |
| 0.20 | 21.6 | 12.4 | 7.45 | 12.5 | 7.38 | 1.79 |
| 0.25 | 11.4 | 5.71 | 5.41 | 5.17 | 4.07 | 0.54 |
| 0.30 | 5.93 | 2.65 | 3.4 | 2.21 | 2.63 | 0.268 |
| 0.35 | 3.03 | 1.38 | 1.99 | 1.12 | 1.6 | 0.215 |
| 0.40 | 1.62 | 0.857 | 1.18 | 0.781 | 0.948 | 0.205 |
| 0.45 | 0.99 | 0.64 | 0.791 | 0.762 | 0.604 | 0.202 |
| 0.50 | 0.739 | 0.577 | 0.679 | 0.909 | 0.473 | 0.199 |
| 0.55 | 0.701 | 0.63 | 0.751 | 1.19 | 0.489 | 0.197 |
| 0.60 | 0.828 | 0.839 | 0.992 | 1.61 | 0.633 | 0.195 |
| 0.65 | 1.14 | 1.36 | 1.44 | 2.23 | 0.94 | 0.203 |
| 0.70 | 1.7 | 2.64 | 2.15 | 3.1 | 1.5 | 0.256 |
| 0.75 | 2.6 | 5.73 | 3.24 | 4.28 | 2.42 | 0.531 |
| 0.80 | 3.95 | 12.5 | 4.79 | 5.74 | 3.88 | 1.79 |
| 0.85 | 5.72 | 29.3 | 6.74 | 7.8 | 5.89 | 7.1 |

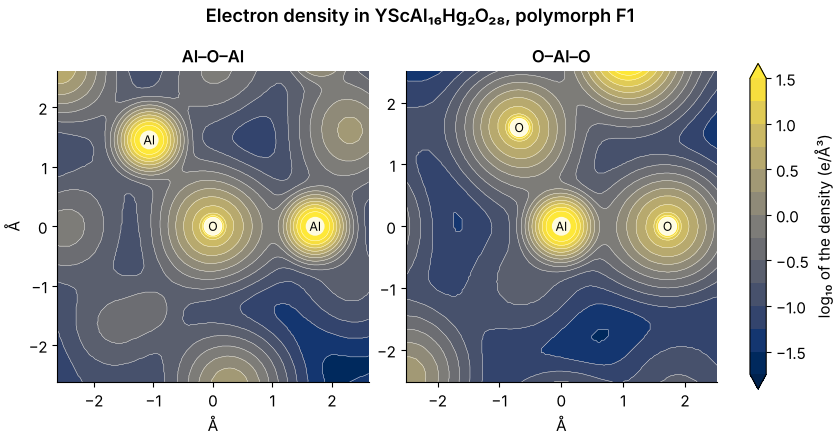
The density of all electrons in planes through Al–O–Al and O–Al–O, with contours a quarter of a decade apart. Atoms within 0.35 Å of a plane are labelled.

The electron localisation function, ELF, is near 1 where electrons pair, 0.5 in a uniform gas, and near 0 between closed shells. It was found from the smooth valence orbitals on a grid of 48×48×60 points, so it is only qualitative near a nucleus, and means nothing inside the cores. These are its values along the same lines.

| Share | Hg–O | Hg–Hg | Sc–O | Al–O | Y–O | Al–Al |
| --- | --- | --- | --- | --- | --- | --- |
| 0.25 | 0.59 | 0.51 | 0.85 | 0.21 | 0.67 | 0.05 |
| 0.30 | 0.54 | 0.43 | 0.82 | 0.41 | 0.65 | 0.09 |
| 0.35 | 0.44 | 0.35 | 0.68 | 0.59 | 0.57 | 0.12 |
| 0.40 | 0.32 | 0.33 | 0.41 | 0.71 | 0.41 | 0.13 |
| 0.45 | 0.21 | 0.35 | 0.21 | 0.78 | 0.24 | 0.14 |
| 0.50 | 0.18 | 0.37 | 0.19 | 0.82 | 0.16 | 0.14 |
| 0.55 | 0.26 | 0.33 | 0.35 | 0.85 | 0.24 | 0.14 |
| 0.60 | 0.48 | 0.30 | 0.62 | 0.86 | 0.50 | 0.14 |
| 0.65 | 0.69 | 0.34 | 0.79 | 0.86 | 0.74 | 0.13 |
| 0.70 | 0.79 | 0.42 | 0.84 | 0.84 | 0.84 | 0.10 |
| 0.75 | 0.79 | 0.51 | 0.83 | 0.79 | 0.85 | 0.06 |

| Pair | Mean ELF where the density is least |
| --- | --- |
| Hg–O | 0.22 |
| Hg–Hg | 0.37 |
| Sc–O | 0.15 |
| Al–O | 0.67 |
| Y–O | 0.13 |
| Al–Al | 0.14 |

Only the outer shell of Al counts in this ELF, which raises it beside that element even where a bond is ionic. A high value there doesn't show covalent bonding.

Its maxima above 0.6 that lie over 0.45 Å from every nucleus mark bonding pairs, lone pairs, or the closed outer shell of an anion or a cation. One this close to a heavy atom can lie inside its core. In a void with almost no density the function is unreliable. Those over 0.5 Å beyond the nearest atom's covalent radius aren't listed. This is the highest beside each site.

| Nearest site | ELF | Fractional position | Distance (Å) | Next nearest | Its distance (Å) |
| --- | --- | --- | --- | --- | --- |
| Sc | 0.89 | 0.938 0.708 0.567 | 0.51 | O13 | 1.90 |
| O11 | 0.88 | 0.562 0.208 0.400 | 0.62 | Al11 | 2.25 |
| O7 | 0.88 | 0.083 0.667 0.900 | 0.63 | Al3 | 1.24 |
| O21 | 0.88 | 0.604 0.167 0.950 | 0.61 | Al2 | 1.30 |
| O26 | 0.87 | 0.833 0.229 0.133 | 0.67 | Al14 | 1.16 |
| O1 | 0.87 | 0.500 0.271 0.183 | 0.61 | Al14 | 2.12 |
| O17 | 0.87 | 0.208 0.312 0.883 | 0.67 | Al8 | 1.22 |
| O3 | 0.87 | 0.729 0.771 0.967 | 0.67 | Al5 | 1.31 |
| O19 | 0.87 | 0.208 0.438 0.133 | 0.66 | Al9 | 1.16 |
| O23 | 0.87 | 0.188 0.146 0.433 | 0.62 | Al13 | 2.12 |
| O6 | 0.87 | 0.188 0.542 0.717 | 0.64 | Al4 | 1.20 |
| O14 | 0.87 | 0.917 0.500 0.900 | 0.61 | Al3 | 1.30 |
| O28 | 0.87 | 0.562 0.083 0.667 | 0.64 | Al11 | 1.14 |
| O4 | 0.87 | 0.062 0.896 0.717 | 0.61 | Al15 | 1.24 |
| O12 | 0.87 | 0.438 0.000 0.933 | 0.68 | Al2 | 1.35 |
| O8 | 0.87 | 0.333 0.062 0.083 | 0.69 | Al2 | 1.17 |
| O13 | 0.87 | 0.688 0.708 0.717 | 0.69 | Al16 | 1.19 |
| O9 | 0.87 | 0.458 0.688 0.100 | 0.68 | Al5 | 1.14 |
| O24 | 0.87 | 0.979 0.021 0.883 | 0.61 | Al12 | 1.31 |
| O18 | 0.87 | 0.479 0.333 0.667 | 0.61 | Al11 | 1.15 |
| O15 | 0.87 | 0.938 0.854 0.183 | 0.63 | Al1 | 1.19 |
| O22 | 0.87 | 0.688 0.625 0.117 | 0.69 | Al5 | 1.14 |
| O27 | 0.87 | 0.354 0.792 0.633 | 0.55 | Al15 | 2.05 |
| O5 | 0.87 | 0.562 0.000 0.100 | 0.69 | Al2 | 1.23 |
| O20 | 0.87 | 0.958 0.271 0.733 | 0.70 | Al8 | 1.23 |
| O25 | 0.87 | 0.312 0.188 0.650 | 0.66 | Al11 | 1.12 |
| O10 | 0.86 | 0.542 0.646 0.867 | 0.65 | Al16 | 1.38 |
| O2 | 0.86 | 0.792 0.833 0.450 | 0.60 | Sc | 1.61 |
| O16 | 0.85 | 0.917 0.500 0.333 | 0.71 | Al10 | 1.08 |
| Y | 0.78 | 0.854 0.167 0.433 | 0.67 | O2 | 2.12 |
| Hg1 | 0.61 | 0.271 0.896 0.400 | 0.50 | O23 | 1.69 |
| Hg2 | 0.60 | 0.500 0.479 0.417 | 0.45 | O11 | 1.70 |

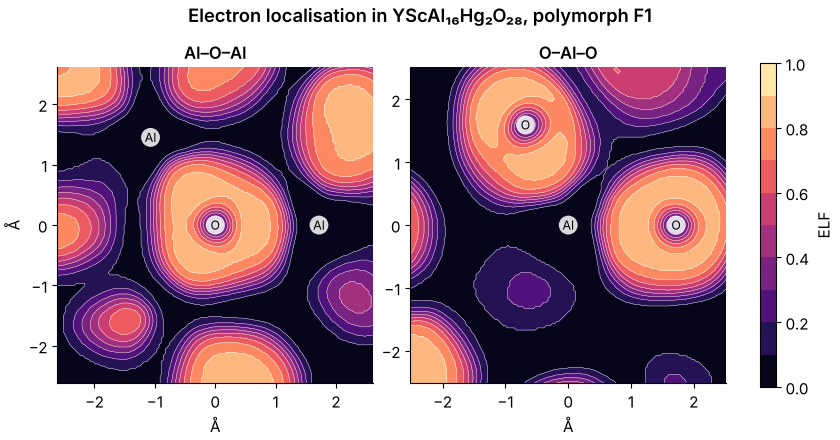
The electron localisation function of the valence electrons in planes through Al–O–Al and O–Al–O. Atoms within 0.35 Å of a plane are labelled, and values inside their cores mean nothing. Any specks or ragged edges where the density is low are numerical noise.

VASP averages an electron's electrostatic energy in the smooth density over a small sphere round each nucleus. Between atoms of one element, a lower energy tends to bind the core electrons more tightly. It isn't a core level, which also feels exchange and correlation, and the true shape of the atom's own shells inside its sphere. So calculated core levels can split by more or less. These are VASP's values in eV, with the atoms in order of atomic number.

```
 average (electrostatic) potential at core
       1-116.4487       2-117.1915       3-117.8219       4-117.1962       5-117.0707
       6-117.6599       7-117.7785       8-117.1553       9-116.8008      10-117.6486
      11-116.9569      12-117.3439      13-117.7950      14-117.4949      15-117.8179
      16-117.2810      17-117.3021      18-117.2770      19-117.7751      20-117.4228
      21-117.4088      22-117.4329      23-117.0497      24-117.6307      25-117.2542
      26-118.0576      27-117.3224      28-117.3775      29 -75.5707      30 -75.5582
      31 -76.0197      32 -75.8258      33 -75.7020      34 -75.9301      35 -75.7182
      36 -75.9791      37 -75.5598      38 -75.6284      39 -75.3696      40 -75.8677
      41 -75.3346      42 -75.8854      43 -75.7480      44 -75.8297      45-101.2744
      46 -37.4491      47 -93.9811      48 -93.8739
```

| Site | Energy at the core (eV) | Below the element's mean (eV) | Madelung potential of the Bader charges (V) | Of the nominal charges (V) |
| --- | --- | --- | --- | --- |
| Y | -37.449 | 0.00 | -23.66 | -31.46 |
| Sc | -101.274 | 0.00 | -22.90 | -31.01 |
| Al1 | -75.571 | -0.15 | -29.94 | -36.68 |
| Al2 | -75.558 | -0.16 | -30.37 | -36.58 |
| Al3 | -76.020 | +0.30 | -28.27 | -33.69 |
| Al4 | -75.826 | +0.11 | -28.36 | -33.83 |
| Al5 | -75.702 | -0.02 | -29.76 | -35.65 |
| Al6 | -75.930 | +0.21 | -29.83 | -35.64 |
| Al7 | -75.718 | 0.00 | -28.66 | -34.47 |
| Al8 | -75.979 | +0.26 | -29.17 | -35.00 |
| Al9 | -75.560 | -0.16 | -29.91 | -36.03 |
| Al10 | -75.628 | -0.09 | -29.75 | -36.35 |
| Al11 | -75.370 | -0.35 | -30.26 | -37.69 |
| Al12 | -75.868 | +0.15 | -28.91 | -34.74 |
| Al13 | -75.335 | -0.39 | -30.52 | -38.01 |
| Al14 | -75.885 | +0.16 | -29.89 | -36.13 |
| Al15 | -75.748 | +0.03 | -28.58 | -34.30 |
| Al16 | -75.830 | +0.11 | -28.55 | -34.28 |
| Hg1 | -93.981 | +0.05 | -7.57 | -11.32 |
| Hg2 | -93.874 | -0.05 | -8.71 | -12.13 |
| O1 | -116.449 | -0.94 | +20.60 | +24.33 |
| O2 | -117.192 | -0.19 | +17.96 | +24.08 |
| O3 | -117.822 | +0.44 | +24.51 | +29.08 |
| O4 | -117.196 | -0.19 | +21.00 | +25.99 |
| O5 | -117.071 | -0.31 | +21.73 | +26.08 |
| O6 | -117.660 | +0.28 | +22.54 | +28.30 |
| O7 | -117.778 | +0.39 | +24.07 | +28.54 |
| O8 | -117.155 | -0.23 | +21.81 | +26.17 |
| O9 | -116.801 | -0.58 | +21.27 | +26.07 |
| O10 | -117.649 | +0.26 | +24.19 | +28.51 |
| O11 | -116.957 | -0.43 | +13.16 | +18.45 |
| O12 | -117.344 | -0.04 | +22.99 | +27.11 |
| O13 | -117.795 | +0.41 | +22.02 | +28.16 |
| O14 | -117.495 | +0.11 | +23.43 | +27.77 |
| O15 | -117.818 | +0.43 | +22.95 | +27.54 |
| O16 | -117.281 | -0.10 | +17.50 | +23.41 |
| O17 | -117.302 | -0.08 | +23.18 | +27.39 |
| O18 | -117.277 | -0.11 | +23.23 | +27.88 |
| O19 | -117.775 | +0.39 | +22.96 | +27.17 |
| O20 | -117.423 | +0.04 | +22.16 | +26.87 |
| O21 | -117.409 | +0.02 | +23.55 | +27.75 |
| O22 | -117.433 | +0.05 | +22.19 | +26.54 |
| O23 | -117.050 | -0.34 | +14.54 | +20.12 |
| O24 | -117.631 | +0.25 | +23.55 | +27.89 |
| O25 | -117.254 | -0.13 | +21.89 | +26.00 |
| O26 | -118.058 | +0.67 | +22.88 | +26.82 |
| O27 | -117.322 | -0.06 | +22.79 | +27.97 |
| O28 | -117.377 | -0.01 | +22.53 | +26.86 |

The Madelung potentials are Ewald sums over point charges at the other nuclei. A higher one binds electrons more tightly, but it leaves out the atom's own charge and the shapes of its neighbours, so it need not follow small shifts. Their energy, E = ½ Σ qV, is -23.79 eV per atom with the Bader charges and -35.37 with the nominal ones.

## Thermal expansion and heat capacity of polymorph F1

The phonons here are calculated in the learned interatomic potential that was used for the structure search.

A harmonic crystal doesn't expand. A real one does because its frequencies change with strain, so that straining it can lower the phonons' free energy at the cost of some elastic energy. Two routes are taken. The first expands to first order about the static structure, which gives every direction. The second finds the least of the free energy over several volumes, which also gives the bulk modulus against temperature, but it keeps the static shape of the cell at each volume. Neither includes the change of frequency that the phonons' own amplitudes bring.

Polymorph F1's values are those of ordering F1-1 (P1, 48 atoms) alone. It stands for 100% of the weight at 300 K, which is its own and that of any other orderings that weren't calculated and are assigned to it. It is periodic, so disorder among the sites isn't included.

### Polymorph F1

The ordering (P1, 48 atoms) was taken from DFT and relaxed again in the learned potential, since phonons need a structure at rest in the forces that are used. Its volume went from 10.688 to 10.663 Å³ per atom, a change of −0.2%, and the furthest that an atom moved within the cell was 0.044 Å. The conventional cell is then a = 7.255, b = 7.412 and c = 9.759 Å, with α = 79.8°, β = 89.1° and γ = 82.4°.

The force constants come from moving each of the 48 atoms of the primitive cell by ±0.02 Å along three axes, in a supercell of 3552 atoms whose shortest repeat is 34.7 Å. On a mesh of 8×8×6 wave vectors, which avoids Γ, the frequencies reach 28.48 THz and average 13.98 THz. The lowest is 0.49 THz, so none is imaginary.

The mesh's modes are spread as follows, per atom of the crystal. Each mode is divided among the elements by their shares of its kinetic energy.

| Frequency (THz) | All | O | Al | Sc | Y | Hg |
| --- | --- | --- | --- | --- | --- | --- |
| 0.00 to 0.95 | 0.0222 | 0.0006 | 0.0005 | 0.0001 | 0.0002 | 0.0208 |
| 0.95 to 1.90 | 0.0681 | 0.0042 | 0.0034 | 0.0006 | 0.0023 | 0.0577 |
| 1.90 to 2.85 | 0.0483 | 0.0095 | 0.0077 | 0.0023 | 0.0091 | 0.0197 |
| 2.85 to 3.80 | 0.0479 | 0.0140 | 0.0118 | 0.0053 | 0.0139 | 0.0027 |
| 3.80 to 4.75 | 0.0711 | 0.0247 | 0.0260 | 0.0086 | 0.0104 | 0.0014 |
| 4.75 to 5.70 | 0.0949 | 0.0343 | 0.0339 | 0.0069 | 0.0085 | 0.0113 |
| 5.70 to 6.65 | 0.1064 | 0.0445 | 0.0444 | 0.0059 | 0.0054 | 0.0063 |
| 6.65 to 7.60 | 0.1183 | 0.0555 | 0.0537 | 0.0046 | 0.0033 | 0.0011 |
| 7.60 to 8.55 | 0.1328 | 0.0663 | 0.0601 | 0.0037 | 0.0021 | 0.0006 |
| 8.55 to 9.50 | 0.1532 | 0.0807 | 0.0664 | 0.0033 | 0.0021 | 0.0007 |
| 9.50 to 10.44 | 0.1526 | 0.0832 | 0.0649 | 0.0026 | 0.0014 | 0.0004 |
| 10.44 to 11.39 | 0.1442 | 0.0813 | 0.0593 | 0.0023 | 0.0010 | 0.0003 |
| 11.39 to 12.34 | 0.1388 | 0.0845 | 0.0514 | 0.0018 | 0.0010 | 0.0002 |
| 12.34 to 13.29 | 0.1301 | 0.0841 | 0.0434 | 0.0019 | 0.0006 | 0.0002 |
| 13.29 to 14.24 | 0.1206 | 0.0756 | 0.0427 | 0.0019 | 0.0003 | 0.0002 |
| 14.24 to 15.19 | 0.1484 | 0.0928 | 0.0518 | 0.0031 | 0.0003 | 0.0004 |
| 15.19 to 16.14 | 0.1324 | 0.0833 | 0.0461 | 0.0025 | 0.0002 | 0.0003 |
| 16.14 to 17.09 | 0.1300 | 0.0856 | 0.0426 | 0.0015 | 0.0001 | 0.0003 |
| 17.09 to 18.04 | 0.1292 | 0.0807 | 0.0476 | 0.0007 | 0.0001 | 0.0001 |
| 18.04 to 18.99 | 0.1204 | 0.0790 | 0.0408 | 0.0005 | 0.0001 | 0.0001 |
| 18.99 to 19.94 | 0.1047 | 0.0773 | 0.0271 | 0.0002 | 0.0000 | 0.0000 |
| 19.94 to 20.89 | 0.1312 | 0.1018 | 0.0290 | 0.0003 | 0.0000 | 0.0000 |
| 20.89 to 21.84 | 0.1241 | 0.0937 | 0.0299 | 0.0005 | 0.0000 | 0.0000 |
| 21.84 to 22.79 | 0.1110 | 0.0807 | 0.0299 | 0.0004 | 0.0000 | 0.0000 |
| 22.79 to 23.74 | 0.0904 | 0.0662 | 0.0238 | 0.0004 | 0.0001 | 0.0000 |
| 23.74 to 24.69 | 0.0602 | 0.0460 | 0.0139 | 0.0003 | 0.0000 | 0.0000 |
| 24.69 to 25.64 | 0.0751 | 0.0550 | 0.0198 | 0.0002 | 0.0001 | 0.0000 |
| 25.64 to 26.59 | 0.0522 | 0.0368 | 0.0152 | 0.0002 | 0.0000 | 0.0000 |
| 26.59 to 27.54 | 0.0203 | 0.0139 | 0.0063 | 0.0001 | 0.0000 | 0.0000 |
| 27.54 to 28.49 | 0.0208 | 0.0144 | 0.0064 | 0.0000 | 0.0000 | 0.0000 |

#### Heat capacity and entropy

With x = hν/kT, a mode adds k·x²eˣ/(eˣ − 1)² to the heat capacity, k[x/(eˣ − 1) − ln(1 − e⁻ˣ)] to the entropy, and hν/2 + kT ln(1 − e⁻ˣ) to the free energy. These are averaged over the mesh, and given per atom. The mean square frequency is 239.61 THz², which corresponds to a Debye temperature of (h/k)·√(5⟨ν²⟩/3) = 959 K.

| T (K) | Free energy (meV) | Energy (meV) | Entropy (k) | Cv (k) | Cv (J/(g K)) |
| --- | --- | --- | --- | --- | --- |
| 0 | 86.71 | 86.71 | 0.0000 | 0.0000 | 0.0000 |
| 30 | 86.67 | 86.80 | 0.0504 | 0.0916 | 0.0259 |
| 40 | 86.61 | 86.90 | 0.0829 | 0.1380 | 0.0389 |
| 50 | 86.52 | 87.04 | 0.1194 | 0.1918 | 0.0541 |
| 75 | 86.16 | 87.63 | 0.2276 | 0.3609 | 0.1018 |
| 100 | 85.53 | 88.62 | 0.3587 | 0.5645 | 0.1592 |
| 125 | 84.60 | 90.07 | 0.5080 | 0.7825 | 0.2207 |
| 150 | 83.33 | 91.99 | 0.6700 | 1.0004 | 0.2822 |
| 200 | 79.71 | 97.19 | 1.0141 | 1.4009 | 0.3952 |
| 250 | 74.58 | 103.96 | 1.3635 | 1.7295 | 0.4879 |
| 300 | 67.97 | 111.98 | 1.7024 | 1.9852 | 0.5600 |
| 350 | 59.94 | 120.98 | 2.0238 | 2.1805 | 0.6151 |
| 400 | 50.56 | 130.71 | 2.3251 | 2.3295 | 0.6572 |
| 450 | 39.93 | 141.00 | 2.6064 | 2.4442 | 0.6895 |
| 500 | 28.13 | 151.73 | 2.8687 | 2.5334 | 0.7147 |
| 600 | 1.32 | 174.15 | 3.3427 | 2.6599 | 0.7503 |
| 700 | −29.32 | 197.45 | 3.7593 | 2.7424 | 0.7736 |
| 800 | −63.34 | 221.34 | 4.1294 | 2.7988 | 0.7895 |
| 900 | −100.38 | 245.64 | 4.4615 | 2.8387 | 0.8008 |
| 1000 | −140.14 | 270.23 | 4.7622 | 2.8680 | 0.8091 |

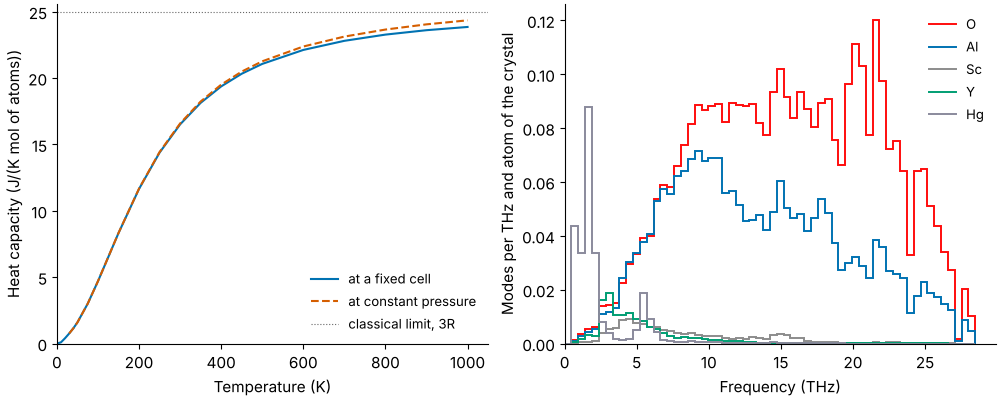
The lattice's heat capacity in F1 (left), and the density of the phonons from which it comes, divided among the elements by their shares of each mode's kinetic energy (right).

#### Stiffness

The cell was strained by ±0.6% in each of the six Voigt directions, with shears as engineering strains, and its atoms were relaxed each time. x, y and z are the Cartesian axes in which the conventional cell's unit vectors are a = (1.000, 0.000, 0.000), b = (0.133, 0.991, 0.000), c = (0.016, 0.177, 0.984). Stresses are in GPa, and positive in tension.

| Strain | xx | yy | zz | yz | xz | xy | Energy (meV/atom) | Largest shift (Å) |
| --- | --- | --- | --- | --- | --- | --- | --- | --- |
| +xx | 1.720 | 0.643 | 0.352 | −0.011 | −0.070 | −0.028 | 0.351 | 0.022 |
| −xx | −1.781 | −0.664 | −0.371 | 0.017 | 0.075 | 0.034 | 0.359 | 0.022 |
| +yy | 0.646 | 1.985 | 0.342 | −0.065 | −0.012 | −0.051 | 0.404 | 0.023 |
| −yy | −0.661 | −2.057 | −0.358 | 0.064 | 0.010 | 0.052 | 0.413 | 0.024 |
| +zz | 0.351 | 0.341 | 1.303 | −0.008 | 0.021 | −0.020 | 0.264 | 0.022 |
| −zz | −0.372 | −0.366 | −1.346 | 0.013 | −0.023 | 0.023 | 0.271 | 0.021 |
| +yz | −0.016 | −0.064 | −0.020 | 0.187 | −0.044 | −0.032 | 0.043 | 0.022 |
| −yz | 0.012 | 0.066 | 0.005 | −0.201 | 0.044 | 0.029 | 0.045 | 0.019 |
| +xz | −0.069 | −0.011 | 0.020 | −0.042 | 0.200 | 0.011 | 0.045 | 0.014 |
| −xz | 0.074 | 0.011 | −0.021 | 0.045 | −0.191 | −0.012 | 0.044 | 0.015 |
| +xy | −0.037 | −0.058 | −0.025 | −0.031 | 0.012 | 0.623 | 0.130 | 0.008 |
| −xy | 0.023 | 0.045 | 0.022 | 0.031 | −0.011 | −0.627 | 0.130 | 0.008 |

Each column of the stiffness is the difference between two such stresses over 0.012. So C₁₁ = (1.720 − (−1.781))/0.012 = 291.8 GPa. Making the matrix symmetric and giving it the relaxed structure's symmetry changes no entry by more than 0.3 GPa.

| C (GPa) | xx | yy | zz | yz | xz | xy |
| --- | --- | --- | --- | --- | --- | --- |
| xx | 291.8 | 109.0 | 60.2 | −2.3 | −12.0 | −5.1 |
| yy | 109.0 | 336.8 | 58.6 | −10.8 | −1.8 | −8.6 |
| zz | 60.2 | 58.6 | 220.8 | −1.9 | 3.5 | −3.7 |
| yz | −2.3 | −10.8 | −1.9 | 32.4 | −7.3 | −5.2 |
| xz | −12.0 | −1.8 | 3.5 | −7.3 | 32.5 | 1.9 |
| xy | −5.1 | −8.6 | −3.7 | −5.2 | 1.9 | 104.2 |

Its least eigenvalue is 24.5 GPa, so it resists every strain. Its inverse is the compliance S, and one over the sum of S's upper left nine entries is the static bulk modulus under even pressure, 136.3 GPa.

#### Grüneisen parameters

The force constants were calculated again in each of the twelve strained cells. A mode with eigenvector e and angular frequency ω then has γᵢ = −⟨e|∂D/∂εᵢ|e⟩/(2ω²) = −∂ln ω/∂εᵢ, where D is the dynamical matrix, and its volume parameter is the mean of γ along x, y and z. The optical modes at Γ are these. Modes within 0.005 THz share their mean. No separate long-range electric term is added to the phonons, so the splitting of longitudinal from transverse optical modes is missing at Γ and rough near it.

| Mode | THz | Mostly | γ xx | γ yy | γ zz | γ volume |
| --- | --- | --- | --- | --- | --- | --- |
| 4 | 0.92 | Hg 72% | 2.91 | −0.63 | −1.36 | 0.31 |
| 5 | 1.64 | Hg 75% | 0.79 | −0.72 | 2.67 | 0.91 |
| 6 | 1.69 | Hg 88% | −0.67 | −1.57 | 2.57 | 0.11 |
| 7 | 1.82 | Hg 93% | −0.19 | −1.36 | 0.45 | −0.36 |
| 8 | 2.53 | Hg 59% | 0.65 | 0.62 | 2.34 | 1.21 |
| 9 | 2.77 | Y 46% | 0.46 | 1.74 | 2.64 | 1.61 |
| 10 | 3.56 | Al 39% | 0.44 | 0.33 | 0.37 | 0.38 |
| 11 | 3.64 | Y 52% | 0.03 | 0.32 | 0.15 | 0.17 |
| 12 | 3.78 | Al 52% | 1.29 | 3.01 | 1.79 | 2.03 |
| 13 | 4.62 | Y 37% | 0.89 | 1.99 | 0.95 | 1.28 |
| 14 | 4.89 | O 36% | 1.34 | 2.76 | 1.29 | 1.80 |
| 15 | 5.12 | O 37% | 0.42 | 0.71 | 0.47 | 0.53 |
| 16 | 5.34 | Hg 41% | 0.72 | 0.87 | 0.57 | 0.72 |
| 17 | 5.60 | O 38% | 0.58 | 1.24 | 1.48 | 1.10 |
| 18 | 5.77 | O 41% | 0.44 | 0.81 | 0.82 | 0.69 |
| 19 | 6.11 | O 41% | 0.44 | 0.78 | 0.33 | 0.52 |
| 20 | 6.21 | O 54% | 0.54 | 1.12 | 0.20 | 0.62 |
| 21 | 6.38 | O 36% | 0.63 | 1.93 | 0.97 | 1.17 |
| 22 | 6.75 | O 57% | 1.03 | 1.24 | 1.05 | 1.11 |
| 23 | 6.79 | Al 54% | 2.62 | 1.88 | 1.26 | 1.92 |
| 24 | 7.11 | Al 53% | 0.58 | 1.33 | 0.86 | 0.92 |
| 25 | 7.22 | O 51% | 0.39 | 1.40 | 0.02 | 0.60 |
| 26 | 7.36 | O 49% | 0.70 | 0.71 | 0.60 | 0.67 |
| 27 | 7.61 | Al 53% | 0.60 | 1.33 | 0.42 | 0.79 |
| 28 | 7.83 | Al 55% | 0.41 | 1.31 | 0.57 | 0.76 |
| 29 | 7.97 | Al 51% | 0.90 | 1.82 | 0.74 | 1.15 |
| 30 | 8.00 | O 53% | 0.17 | 1.44 | 0.83 | 0.81 |
| 31 | 8.20 | O 54% | 0.48 | 0.95 | 0.77 | 0.73 |
| 32 | 8.30 | O 51% | 0.60 | 1.11 | 0.55 | 0.75 |
| 33 | 8.44 | O 55% | 0.47 | 0.95 | 0.39 | 0.61 |
| 34 | 8.51 | O 51% | 0.86 | 0.73 | 0.65 | 0.75 |
| 35 | 8.57 | O 56% | 0.70 | 0.71 | 0.56 | 0.66 |
| 36 | 8.73 | O 52% | 0.74 | 1.14 | 0.19 | 0.69 |
| 37 | 8.91 | O 51% | 1.18 | 0.82 | 0.51 | 0.84 |
| 38 | 9.04 | Al 47% | 0.59 | 1.23 | 0.41 | 0.74 |
| 39 | 9.14 | O 49% | 1.57 | 1.10 | 0.94 | 1.20 |
| 40 | 9.34 | Al 50% | 0.68 | 0.60 | 0.53 | 0.60 |
| 41 | 9.47 | O 49% | 0.57 | 1.05 | 0.40 | 0.67 |
| 42 | 9.56 | O 52% | 0.73 | 1.13 | 0.81 | 0.89 |
| 43 | 9.67 | O 48% | 0.63 | 0.83 | 0.47 | 0.64 |
| 44 | 9.69 | O 65% | 0.48 | 1.25 | 0.68 | 0.80 |
| 45 | 9.79 | O 62% | 0.93 | 0.71 | 0.78 | 0.81 |
| 46 | 10.04 | O 58% | 1.08 | 1.28 | 0.64 | 1.00 |
| 47 | 10.14 | O 50% | 1.08 | 0.72 | 0.55 | 0.78 |
| 48 | 10.33 | O 54% | 0.79 | 1.07 | 0.79 | 0.88 |
| 49 | 10.34 | O 57% | 0.90 | 0.89 | 0.60 | 0.80 |
| 50 | 10.53 | O 63% | 0.50 | 0.92 | 0.50 | 0.64 |
| 51 | 10.72 | O 61% | 0.36 | 1.42 | 0.56 | 0.78 |
| 52 | 10.90 | O 59% | 0.61 | 0.91 | 0.41 | 0.64 |
| 53 | 10.95 | O 54% | 0.66 | 0.80 | 0.60 | 0.69 |
| 54 | 11.13 | O 59% | 1.23 | 0.52 | 0.40 | 0.72 |
| 55 | 11.31 | O 60% | 1.17 | 1.55 | 0.78 | 1.17 |
| 56 | 11.48 | O 53% | 1.04 | 1.01 | 0.43 | 0.83 |
| 57 | 11.56 | O 54% | 0.60 | 1.60 | 0.44 | 0.88 |
| 58 | 11.66 | O 56% | 0.31 | 1.65 | 0.64 | 0.86 |
| 59 | 11.88 | O 65% | 0.51 | 0.88 | 0.26 | 0.55 |
| 60 | 11.92 | O 56% | 0.89 | 1.37 | 0.88 | 1.05 |
| 61 | 12.15 | O 56% | 1.18 | 1.34 | 0.50 | 1.01 |
| 62 | 12.27 | O 62% | 0.80 | 1.51 | 0.27 | 0.86 |
| 63 | 12.57 | O 56% | 1.16 | 1.50 | 0.85 | 1.17 |
| 64 | 12.62 | O 58% | 0.70 | 1.29 | 0.61 | 0.86 |
| 65 | 12.78 | O 60% | 0.62 | 1.02 | 0.45 | 0.70 |
| 66 | 12.83 | O 59% | 1.21 | 1.24 | 0.72 | 1.06 |
| 67 | 12.93 | O 73% | 1.16 | 1.72 | 0.63 | 1.17 |
| 68 | 13.03 | O 72% | 1.30 | 1.30 | 0.55 | 1.05 |
| 69 | 13.27 | O 73% | 1.00 | 1.12 | 0.44 | 0.86 |
| 70 | 13.35 | O 61% | 0.84 | 1.18 | 0.71 | 0.91 |
| 71 | 13.63 | O 64% | 1.16 | 1.88 | 0.90 | 1.31 |
| 72 | 13.68 | O 62% | 1.22 | 0.80 | 0.43 | 0.81 |
| 73 | 13.99 | O 63% | 0.79 | 0.99 | 0.40 | 0.73 |
| 74 | 14.00 | O 67% | 0.67 | 1.26 | 0.63 | 0.85 |
| 75 | 14.17 | O 57% | 1.17 | 1.48 | 0.61 | 1.09 |
| 76 | 14.41 | O 60% | 0.95 | 1.37 | 0.64 | 0.99 |
| 77 | 14.60 | O 61% | 1.01 | 0.94 | 0.68 | 0.88 |
| 78 | 14.70 | O 56% | 1.00 | 1.34 | 0.63 | 0.99 |
| 79 | 14.73 | O 62% | 1.12 | 1.20 | 0.38 | 0.90 |
| 80 | 14.93 | Al 49% | 0.88 | 1.20 | 0.71 | 0.93 |
| 81 | 15.00 | O 60% | 1.04 | 1.28 | 0.56 | 0.96 |
| 82 | 15.12 | O 65% | 1.08 | 1.17 | 0.82 | 1.02 |
| 83 | 15.32 | O 62% | 0.79 | 1.15 | 0.64 | 0.86 |
| 84 | 15.46 | O 67% | 1.25 | 1.27 | 0.64 | 1.05 |
| 85 | 15.53 | O 56% | 0.95 | 0.80 | 0.94 | 0.90 |
| 86 | 15.60 | O 62% | 0.85 | 1.60 | 0.54 | 1.00 |
| 87 | 15.67 | O 61% | 0.93 | 1.13 | 0.64 | 0.90 |
| 88 | 15.83 | O 54% | 0.76 | 1.31 | 0.74 | 0.94 |
| 89 | 15.99 | O 75% | 1.40 | 1.20 | 0.49 | 1.03 |
| 90 | 16.28 | O 69% | 1.17 | 1.10 | 0.51 | 0.92 |
| 91 | 16.31 | O 66% | 0.98 | 1.28 | 0.67 | 0.98 |
| 92 | 16.48 | O 67% | 0.88 | 0.93 | 0.52 | 0.78 |
| 93 | 16.69 | O 71% | 1.18 | 1.52 | 0.67 | 1.13 |
| 94 | 16.80 | O 64% | 1.20 | 1.17 | 0.56 | 0.98 |
| 95 | 16.92 | O 66% | 1.66 | 1.29 | 0.75 | 1.23 |
| 96 | 17.07 | O 70% | 1.04 | 0.97 | 0.47 | 0.83 |
| 97 | 17.34 | O 61% | 1.18 | 1.24 | 0.56 | 0.99 |
| 98 | 17.44 | O 56% | 1.05 | 1.13 | 0.55 | 0.91 |
| 99 | 17.54 | O 68% | 1.09 | 1.13 | 0.49 | 0.90 |
| 100 | 17.78 | O 63% | 1.74 | 1.15 | 0.82 | 1.24 |
| 101 | 17.82 | O 73% | 0.93 | 1.37 | 0.54 | 0.95 |
| 102 | 18.12 | O 70% | 0.85 | 1.03 | 0.54 | 0.81 |
| 103 | 18.19 | O 67% | 0.78 | 1.09 | 0.57 | 0.81 |
| 104 | 18.40 | O 70% | 1.70 | 0.84 | 0.58 | 1.04 |
| 105 | 18.60 | O 76% | 1.13 | 1.15 | 0.59 | 0.96 |
| 106 | 18.73 | O 68% | 1.01 | 1.34 | 0.56 | 0.97 |
| 107 | 18.75 | O 61% | 1.03 | 1.23 | 0.68 | 0.98 |
| 108 | 19.25 | O 76% | 1.32 | 1.19 | 0.75 | 1.09 |
| 109 | 19.43 | O 70% | 1.25 | 1.09 | 0.74 | 1.03 |
| 110 | 19.67 | O 80% | 1.14 | 1.40 | 0.58 | 1.04 |
| 111 | 19.85 | O 74% | 1.30 | 1.08 | 0.68 | 1.02 |
| 112 | 20.00 | O 85% | 1.38 | 1.10 | 0.69 | 1.06 |
| 113 | 20.06 | O 73% | 0.94 | 1.09 | 0.52 | 0.85 |
| 114 | 20.37 | O 75% | 1.26 | 1.13 | 0.61 | 1.00 |
| 115 | 20.57 | O 75% | 1.16 | 1.09 | 0.62 | 0.96 |
| 116 | 20.64 | O 79% | 1.42 | 0.94 | 0.82 | 1.06 |
| 117 | 20.83 | O 75% | 0.99 | 0.81 | 0.48 | 0.76 |
| 118 | 20.93 | O 68% | 1.01 | 1.00 | 0.77 | 0.93 |
| 119 | 21.08 | O 73% | 1.25 | 0.91 | 0.56 | 0.91 |
| 120 | 21.37 | O 79% | 1.10 | 1.14 | 0.68 | 0.98 |
| 121 | 21.41 | O 71% | 0.83 | 0.88 | 0.99 | 0.90 |
| 122 | 21.59 | O 76% | 1.12 | 0.94 | 1.03 | 1.03 |
| 123 | 21.62 | O 78% | 0.96 | 0.75 | 0.46 | 0.73 |
| 124 | 21.77 | O 77% | 1.31 | 0.92 | 0.64 | 0.95 |
| 125 | 21.92 | O 67% | 0.83 | 1.36 | 0.67 | 0.95 |
| 126 | 22.05 | O 74% | 0.98 | 1.05 | 0.47 | 0.83 |
| 127 | 22.19 | O 68% | 0.92 | 1.12 | 0.55 | 0.86 |
| 128 | 22.41 | O 72% | 1.19 | 0.83 | 0.59 | 0.87 |
| 129 | 22.55 | O 74% | 1.11 | 0.96 | 0.84 | 0.97 |
| 130 | 22.83 | O 78% | 0.99 | 0.92 | 0.72 | 0.88 |
| 131 | 23.06 | O 67% | 0.91 | 0.82 | 0.53 | 0.75 |
| 132 | 23.26 | O 78% | 1.30 | 0.83 | 0.59 | 0.91 |
| 133 | 23.32 | O 74% | 1.02 | 0.88 | 0.51 | 0.80 |
| 134 | 23.75 | O 70% | 0.89 | 1.09 | 0.57 | 0.85 |
| 135 | 24.24 | O 74% | 0.84 | 1.06 | 0.43 | 0.78 |
| 136 | 24.60 | O 78% | 0.84 | 1.11 | 0.84 | 0.93 |
| 137 | 24.87 | O 73% | 0.94 | 1.01 | 0.68 | 0.88 |
| 138 | 24.99 | O 76% | 0.85 | 0.83 | 0.19 | 0.62 |
| 139 | 25.12 | O 73% | 0.86 | 0.94 | 0.90 | 0.90 |
| 140 | 25.22 | O 70% | 0.81 | 0.95 | 0.50 | 0.75 |
| 141 | 25.58 | O 75% | 1.12 | 0.93 | 0.65 | 0.90 |
| 142 | 25.99 | O 75% | 1.00 | 1.14 | 0.75 | 0.97 |
| 143 | 26.49 | O 72% | 0.88 | 1.03 | 0.43 | 0.78 |
| 144 | 27.82 | O 71% | 1.12 | 1.18 | 0.73 | 1.01 |

Over the whole mesh, with the branches numbered by frequency at each wave vector:

| Branch | Range (THz) | Mean γ | Its standard deviation | Heat capacity at 300 K (k) | Mostly |
| --- | --- | --- | --- | --- | --- |
| 1 | 0.49 to 0.80 | 0.12 | 0.31 | 0.999 | Hg 96% |
| 2 | 0.53 to 1.47 | 0.99 | 0.32 | 0.996 | Hg 84% |
| 3 | 0.70 to 1.68 | 0.39 | 0.60 | 0.995 | Hg 81% |
| 4 | 1.16 to 1.78 | 0.52 | 0.50 | 0.994 | Hg 88% |
| 5 | 1.66 to 2.11 | 0.89 | 0.60 | 0.992 | Hg 83% |
| 6 | 1.71 to 2.93 | 1.06 | 0.45 | 0.987 | Y 26% |
| 7 | 1.83 to 3.19 | 1.70 | 0.98 | 0.984 | Y 33% |
| 8 | 2.51 to 3.85 | 1.37 | 0.73 | 0.978 | O 30% |
| 9 | 2.79 to 4.13 | 1.00 | 0.43 | 0.973 | O 32% |
| 10 | 3.21 to 4.42 | 0.85 | 0.33 | 0.967 | Al 34% |
| 11 | 3.71 to 4.68 | 1.02 | 0.36 | 0.962 | Al 37% |
| 12 | 3.85 to 4.83 | 1.10 | 0.27 | 0.958 | Al 41% |
| 13 | 4.36 to 5.07 | 1.03 | 0.31 | 0.953 | Al 36% |
| 14 | 4.69 to 5.30 | 0.95 | 0.28 | 0.948 | O 38% |
| 15 | 4.99 to 5.44 | 0.88 | 0.22 | 0.943 | O 37% |
| 16 | 5.19 to 5.61 | 0.86 | 0.18 | 0.939 | O 36% |
| 17 | 5.45 to 5.80 | 0.84 | 0.15 | 0.935 | O 34% |
| 18 | 5.54 to 6.06 | 0.82 | 0.14 | 0.931 | Al 39% |
| 19 | 5.77 to 6.20 | 0.85 | 0.20 | 0.926 | Al 40% |
| 20 | 5.98 to 6.35 | 0.82 | 0.20 | 0.922 | O 43% |
| 21 | 6.20 to 6.57 | 0.87 | 0.22 | 0.918 | O 44% |
| 22 | 6.32 to 6.78 | 0.94 | 0.26 | 0.913 | Al 45% |
| 23 | 6.51 to 6.91 | 0.93 | 0.29 | 0.909 | Al 45% |
| 24 | 6.67 to 7.13 | 0.86 | 0.21 | 0.905 | O 46% |
| 25 | 6.82 to 7.28 | 0.81 | 0.19 | 0.901 | O 47% |
| 26 | 7.02 to 7.38 | 0.77 | 0.22 | 0.896 | O 47% |
| 27 | 7.20 to 7.66 | 0.77 | 0.19 | 0.891 | Al 47% |
| 28 | 7.35 to 7.87 | 0.79 | 0.15 | 0.886 | O 49% |
| 29 | 7.48 to 7.98 | 0.80 | 0.16 | 0.882 | O 49% |
| 30 | 7.65 to 8.11 | 0.76 | 0.16 | 0.877 | O 49% |
| 31 | 7.83 to 8.22 | 0.78 | 0.19 | 0.873 | O 50% |
| 32 | 7.99 to 8.36 | 0.72 | 0.16 | 0.869 | O 52% |
| 33 | 8.12 to 8.46 | 0.79 | 0.13 | 0.865 | O 50% |
| 34 | 8.27 to 8.63 | 0.77 | 0.15 | 0.861 | O 51% |
| 35 | 8.44 to 8.78 | 0.79 | 0.13 | 0.856 | O 51% |
| 36 | 8.57 to 8.94 | 0.82 | 0.16 | 0.852 | O 52% |
| 37 | 8.71 to 9.10 | 0.84 | 0.15 | 0.848 | O 51% |
| 38 | 8.85 to 9.15 | 0.84 | 0.15 | 0.844 | O 53% |
| 39 | 8.97 to 9.34 | 0.83 | 0.13 | 0.840 | O 54% |
| 40 | 9.09 to 9.45 | 0.81 | 0.13 | 0.836 | O 53% |
| 41 | 9.15 to 9.56 | 0.81 | 0.12 | 0.832 | O 54% |
| 42 | 9.37 to 9.62 | 0.83 | 0.12 | 0.828 | O 54% |
| 43 | 9.49 to 9.80 | 0.82 | 0.13 | 0.823 | O 53% |
| 44 | 9.64 to 9.90 | 0.83 | 0.13 | 0.819 | O 55% |
| 45 | 9.77 to 10.03 | 0.82 | 0.12 | 0.815 | O 55% |
| 46 | 9.91 to 10.18 | 0.80 | 0.12 | 0.811 | O 55% |
| 47 | 9.98 to 10.32 | 0.79 | 0.11 | 0.807 | O 54% |
| 48 | 10.08 to 10.42 | 0.80 | 0.09 | 0.802 | O 54% |
| 49 | 10.24 to 10.57 | 0.81 | 0.10 | 0.798 | O 55% |
| 50 | 10.41 to 10.69 | 0.82 | 0.08 | 0.793 | O 56% |
| 51 | 10.58 to 10.85 | 0.81 | 0.09 | 0.788 | O 54% |
| 52 | 10.63 to 10.94 | 0.80 | 0.08 | 0.784 | O 55% |
| 53 | 10.75 to 11.06 | 0.83 | 0.10 | 0.780 | O 55% |
| 54 | 10.92 to 11.28 | 0.85 | 0.10 | 0.774 | O 57% |
| 55 | 11.12 to 11.45 | 0.91 | 0.11 | 0.769 | O 60% |
| 56 | 11.19 to 11.53 | 0.87 | 0.09 | 0.765 | O 59% |
| 57 | 11.31 to 11.66 | 0.87 | 0.11 | 0.760 | O 59% |
| 58 | 11.51 to 11.79 | 0.90 | 0.09 | 0.755 | O 59% |
| 59 | 11.61 to 11.91 | 0.90 | 0.09 | 0.750 | O 61% |
| 60 | 11.80 to 12.05 | 0.89 | 0.07 | 0.745 | O 60% |
| 61 | 11.90 to 12.22 | 0.90 | 0.09 | 0.740 | O 62% |
| 62 | 12.13 to 12.48 | 0.90 | 0.08 | 0.734 | O 63% |
| 63 | 12.21 to 12.60 | 0.89 | 0.08 | 0.729 | O 64% |
| 64 | 12.30 to 12.70 | 0.94 | 0.09 | 0.723 | O 66% |
| 65 | 12.41 to 12.85 | 0.97 | 0.11 | 0.718 | O 65% |
| 66 | 12.58 to 12.98 | 0.96 | 0.09 | 0.713 | O 64% |
| 67 | 12.70 to 13.15 | 0.90 | 0.08 | 0.707 | O 66% |
| 68 | 12.99 to 13.27 | 0.94 | 0.09 | 0.701 | O 64% |
| 69 | 13.10 to 13.43 | 0.95 | 0.10 | 0.695 | O 62% |
| 70 | 13.26 to 13.59 | 0.96 | 0.07 | 0.690 | O 60% |
| 71 | 13.43 to 13.76 | 0.96 | 0.08 | 0.684 | O 61% |
| 72 | 13.56 to 13.86 | 0.98 | 0.08 | 0.678 | O 65% |
| 73 | 13.79 to 14.13 | 0.96 | 0.08 | 0.672 | O 65% |
| 74 | 13.95 to 14.27 | 0.99 | 0.09 | 0.665 | O 63% |
| 75 | 14.11 to 14.37 | 1.00 | 0.08 | 0.660 | O 63% |
| 76 | 14.25 to 14.52 | 0.95 | 0.09 | 0.655 | O 64% |
| 77 | 14.40 to 14.67 | 0.97 | 0.06 | 0.649 | O 65% |
| 78 | 14.56 to 14.86 | 0.98 | 0.06 | 0.643 | O 62% |
| 79 | 14.70 to 14.96 | 1.00 | 0.06 | 0.639 | O 61% |
| 80 | 14.75 to 15.08 | 0.99 | 0.07 | 0.634 | O 60% |
| 81 | 14.88 to 15.18 | 0.99 | 0.06 | 0.630 | O 61% |
| 82 | 15.05 to 15.32 | 0.99 | 0.06 | 0.625 | O 63% |
| 83 | 15.13 to 15.46 | 0.97 | 0.06 | 0.619 | O 62% |
| 84 | 15.33 to 15.60 | 1.00 | 0.06 | 0.614 | O 63% |
| 85 | 15.46 to 15.76 | 0.99 | 0.06 | 0.609 | O 63% |
| 86 | 15.60 to 15.95 | 0.96 | 0.05 | 0.603 | O 63% |
| 87 | 15.74 to 16.10 | 0.95 | 0.07 | 0.597 | O 63% |
| 88 | 15.87 to 16.25 | 0.94 | 0.06 | 0.592 | O 60% |
| 89 | 16.00 to 16.39 | 0.92 | 0.07 | 0.587 | O 63% |
| 90 | 16.21 to 16.52 | 0.96 | 0.08 | 0.581 | O 66% |
| 91 | 16.29 to 16.66 | 0.93 | 0.06 | 0.576 | O 67% |
| 92 | 16.46 to 16.82 | 0.94 | 0.06 | 0.570 | O 67% |
| 93 | 16.58 to 17.05 | 0.99 | 0.08 | 0.565 | O 67% |
| 94 | 16.81 to 17.22 | 0.98 | 0.07 | 0.558 | O 67% |
| 95 | 16.96 to 17.35 | 0.93 | 0.07 | 0.553 | O 65% |
| 96 | 17.08 to 17.56 | 0.93 | 0.07 | 0.546 | O 63% |
| 97 | 17.27 to 17.73 | 0.94 | 0.07 | 0.541 | O 60% |
| 98 | 17.44 to 17.90 | 0.92 | 0.06 | 0.535 | O 59% |
| 99 | 17.57 to 17.98 | 0.97 | 0.07 | 0.529 | O 62% |
| 100 | 17.71 to 18.09 | 0.99 | 0.07 | 0.525 | O 64% |
| 101 | 17.81 to 18.34 | 0.97 | 0.07 | 0.520 | O 64% |
| 102 | 18.06 to 18.44 | 0.96 | 0.06 | 0.514 | O 65% |
| 103 | 18.20 to 18.57 | 0.95 | 0.06 | 0.510 | O 65% |
| 104 | 18.35 to 18.69 | 0.95 | 0.07 | 0.504 | O 66% |
| 105 | 18.48 to 18.88 | 0.94 | 0.06 | 0.499 | O 66% |
| 106 | 18.72 to 19.10 | 0.96 | 0.05 | 0.492 | O 67% |
| 107 | 18.84 to 19.32 | 0.99 | 0.06 | 0.483 | O 70% |
| 108 | 19.18 to 19.47 | 0.97 | 0.08 | 0.476 | O 72% |
| 109 | 19.38 to 19.66 | 0.97 | 0.06 | 0.470 | O 75% |
| 110 | 19.50 to 19.83 | 1.00 | 0.05 | 0.465 | O 77% |
| 111 | 19.74 to 19.96 | 0.96 | 0.05 | 0.459 | O 75% |
| 112 | 19.90 to 20.08 | 0.97 | 0.05 | 0.454 | O 76% |
| 113 | 19.99 to 20.37 | 0.97 | 0.05 | 0.449 | O 79% |
| 114 | 20.13 to 20.44 | 0.98 | 0.05 | 0.444 | O 78% |
| 115 | 20.26 to 20.60 | 0.94 | 0.06 | 0.439 | O 77% |
| 116 | 20.40 to 20.75 | 0.97 | 0.04 | 0.434 | O 79% |
| 117 | 20.62 to 20.89 | 0.94 | 0.05 | 0.429 | O 78% |
| 118 | 20.77 to 21.10 | 0.94 | 0.05 | 0.423 | O 75% |
| 119 | 20.93 to 21.32 | 0.91 | 0.05 | 0.417 | O 77% |
| 120 | 21.18 to 21.48 | 0.93 | 0.06 | 0.410 | O 75% |
| 121 | 21.31 to 21.60 | 0.94 | 0.06 | 0.406 | O 75% |
| 122 | 21.49 to 21.72 | 0.94 | 0.06 | 0.402 | O 75% |
| 123 | 21.60 to 21.81 | 0.97 | 0.07 | 0.399 | O 76% |
| 124 | 21.74 to 21.96 | 0.94 | 0.05 | 0.394 | O 74% |
| 125 | 21.89 to 22.12 | 0.92 | 0.05 | 0.390 | O 73% |
| 126 | 22.03 to 22.28 | 0.92 | 0.06 | 0.386 | O 74% |
| 127 | 22.13 to 22.49 | 0.87 | 0.06 | 0.380 | O 69% |
| 128 | 22.40 to 22.65 | 0.86 | 0.05 | 0.374 | O 72% |
| 129 | 22.57 to 22.93 | 0.85 | 0.05 | 0.367 | O 74% |
| 130 | 22.76 to 23.13 | 0.81 | 0.05 | 0.361 | O 75% |
| 131 | 22.96 to 23.29 | 0.85 | 0.05 | 0.355 | O 74% |
| 132 | 23.21 to 23.54 | 0.85 | 0.04 | 0.348 | O 73% |
| 133 | 23.36 to 23.74 | 0.80 | 0.04 | 0.341 | O 71% |
| 134 | 23.70 to 24.18 | 0.83 | 0.05 | 0.332 | O 74% |
| 135 | 24.18 to 24.52 | 0.88 | 0.05 | 0.322 | O 79% |
| 136 | 24.32 to 24.81 | 0.89 | 0.05 | 0.316 | O 76% |
| 137 | 24.68 to 25.01 | 0.83 | 0.07 | 0.309 | O 74% |
| 138 | 24.79 to 25.28 | 0.81 | 0.07 | 0.302 | O 73% |
| 139 | 25.09 to 25.56 | 0.77 | 0.05 | 0.295 | O 73% |
| 140 | 25.28 to 25.88 | 0.82 | 0.06 | 0.288 | O 73% |
| 141 | 25.57 to 26.27 | 0.83 | 0.06 | 0.279 | O 70% |
| 142 | 25.99 to 26.56 | 0.82 | 0.08 | 0.270 | O 69% |
| 143 | 26.48 to 27.33 | 0.82 | 0.09 | 0.260 | O 68% |
| 144 | 27.80 to 28.48 | 0.96 | 0.03 | 0.233 | O 69% |

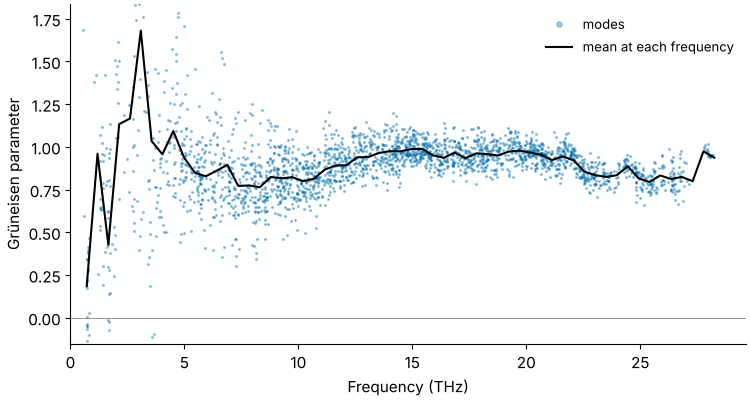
The volume Grüneisen parameters of 2,500 modes of F1 picked at random from the mesh, of which 29 lie outside the plot. A positive one softens as the crystal swells. Modes with a negative one hold 1.0% of the heat capacity at 300 K.

#### Expansion to first order

Warming at a fixed cell builds up a thermal pressure, positive in compression, whose slope with temperature is Σ c·γᵢ/V over the modes, where c is a mode's heat capacity. Letting the cell yield turns that into α = S·Σ c·γ/V. At 300 K, Cv = 1.9852 k per atom and V = 10.663 Å³ per atom, so Cv/V = 2.5705 MPa/K.

| Direction | γ, weighted by heat capacity | Thermal pressure's slope (MPa/K) | α (10⁻⁶/K) |
| --- | --- | --- | --- |
| xx | 0.890 | 2.287 | 4.30 |
| yy | 1.089 | 2.799 | 5.98 |
| zz | 0.698 | 1.793 | 5.45 |
| yz | −0.011 | −0.028 | 0.76 |
| xz | −0.079 | −0.204 | −4.78 |
| xy | −0.023 | −0.059 | 0.45 |

The first three add up to a volume coefficient of 15.7×10⁻⁶/K, and the shears are engineering strains. The tensor's principal values are 2.4, 6.0, 7.4×10⁻⁶/K. Zero-point motion alone swells the static cell by 0.80% in volume. The heat capacity at constant pressure adds T·V·α·C·α, which is 0.0086 k per atom at 300 K.

| T (K) | γ = αBV/Cv | α along a (10⁻⁶/K) | along b | along c | α volume | Volume over the static one (%) | Cp (J/(K mol of atoms)) |
| --- | --- | --- | --- | --- | --- | --- | --- |
| 30 | 0.950 | 0.32 | −0.04 | 1.02 | 0.83 | 0.797 | 0.762 |
| 40 | 0.970 | 0.32 | 0.10 | 1.35 | 1.27 | 0.798 | 1.148 |
| 50 | 0.959 | 0.34 | 0.29 | 1.62 | 1.75 | 0.800 | 1.595 |
| 75 | 0.905 | 0.52 | 0.89 | 2.16 | 3.10 | 0.806 | 3.002 |
| 100 | 0.868 | 0.83 | 1.56 | 2.64 | 4.65 | 0.815 | 4.696 |
| 125 | 0.849 | 1.24 | 2.27 | 3.09 | 6.31 | 0.829 | 6.511 |
| 150 | 0.841 | 1.72 | 2.97 | 3.53 | 7.99 | 0.847 | 8.327 |
| 200 | 0.835 | 2.70 | 4.23 | 4.33 | 11.12 | 0.895 | 11.672 |
| 250 | 0.834 | 3.58 | 5.24 | 5.00 | 13.71 | 0.957 | 14.425 |
| 300 | 0.834 | 4.30 | 6.01 | 5.53 | 15.73 | 1.031 | 16.577 |
| 350 | 0.834 | 4.86 | 6.59 | 5.94 | 17.28 | 1.114 | 18.231 |
| 400 | 0.834 | 5.29 | 7.04 | 6.25 | 18.46 | 1.203 | 19.501 |
| 450 | 0.834 | 5.62 | 7.37 | 6.50 | 19.37 | 1.298 | 20.485 |
| 500 | 0.834 | 5.88 | 7.64 | 6.69 | 20.08 | 1.397 | 21.259 |
| 600 | 0.835 | 6.26 | 8.00 | 6.96 | 21.09 | 1.603 | 22.373 |
| 700 | 0.835 | 6.50 | 8.24 | 7.14 | 21.74 | 1.817 | 23.121 |
| 800 | 0.835 | 6.67 | 8.41 | 7.26 | 22.19 | 2.037 | 23.651 |
| 900 | 0.835 | 6.79 | 8.52 | 7.34 | 22.51 | 2.261 | 24.043 |
| 1000 | 0.835 | 6.88 | 8.61 | 7.41 | 22.74 | 2.487 | 24.346 |

Under 30 K the mesh is too coarse for the few modes that count.

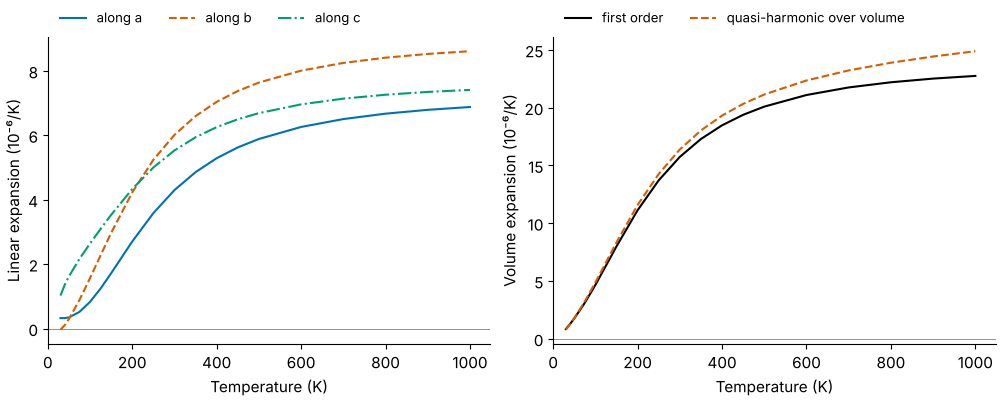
The coefficients of thermal expansion of F1, along the conventional cell's axes to first order (left) and of its volume (right). The quasi-harmonic curve ends where its least free energy leaves the volumes in the fit, or at 1,000 K.

#### The quasi-harmonic approximation over volume

At each of these volumes the cell's shape and the atoms were relaxed in the static potential, and the phonons were calculated again. Energies are in meV per atom, the static one being measured from the static minimum.

| Change (%) | Volume (Å³/atom) | Static energy | Static pressure (GPa) | Lowest mode (THz) | Mean (THz) | Phonons' free energy at 0 K | 300 K | 600 K | 900 K | In the fit |
| --- | --- | --- | --- | --- | --- | --- | --- | --- | --- | --- |
| −3.5 | 10.289 | 5.95 | 5.292 | 0.51 | 14.408 | 89.38 | 71.41 | 6.64 | −92.88 | yes |
| −2.0 | 10.449 | 1.89 | 2.894 | 0.51 | 14.220 | 88.21 | 69.93 | 4.36 | −96.09 | yes |
| −1.0 | 10.556 | 0.46 | 1.402 | 0.50 | 14.098 | 87.46 | 68.96 | 2.87 | −98.18 | yes |
| 0.0 | 10.663 | 0.00 | 0.000 | 0.49 | 13.978 | 86.71 | 67.97 | 1.32 | −100.38 | yes |
| 1.0 | 10.769 | 0.44 | −1.325 | 0.49 | 13.866 | 86.02 | 67.11 | −0.01 | −102.24 | yes |
| 2.0 | 10.876 | 1.75 | −2.586 | 0.48 | 13.753 | 85.32 | 66.19 | −1.44 | −104.27 | yes |
| 3.5 | 11.036 | 5.21 | −4.322 | 0.47 | 13.589 | 84.30 | 64.84 | −3.57 | −107.29 | yes |
| 5.0 | 11.196 | 10.33 | −5.897 | 0.45 | 13.431 | 83.32 | 63.52 | −5.68 | −110.28 | yes |
| 7.0 | 11.409 | 19.46 | −7.775 | 0.43 | 13.233 | 82.09 | 61.82 | −8.42 | −114.19 | yes |
| 9.5 | 11.675 | 33.49 | −8.873 | 0.46 | 13.113 | 81.35 | 60.72 | −10.25 | −116.82 | no |

Modes that are imaginary or under 0.1 THz are left out of the sums, and take their entropy with them. So the fit uses the longest run of volumes round the static one in which a real lowest mode keeps a third of its frequency, the share that is left out changes by under 0.05%, the cell relaxed, and the results lie on smooth curves.

The static energy is fitted by a third-order Birch–Murnaghan curve, which gives the calculated pressures within 0.03 GPa, and the phonons' free energy by a parabola, which misses it at 300 K by at most 0.048 meV per atom. Their sum F is least at the equilibrium volume. There B = V·∂²F/∂V², α = (∂s/∂V)/B with s the entropy, and Cp = Cv + T·V·B·α².

| T (K) | Volume (Å³/atom) | B (GPa) | α volume (10⁻⁶/K) | The same to first order | Cp (J/(K mol of atoms)) |
| --- | --- | --- | --- | --- | --- |
| 0 | 10.7473 | 133.9 | 0.0 | 0.0 | 0.000 |
| 50 | 10.7478 | 133.8 | 1.8 | 1.7 | 1.607 |
| 75 | 10.7484 | 133.8 | 3.2 | 3.1 | 3.028 |
| 100 | 10.7495 | 133.7 | 4.9 | 4.7 | 4.738 |
| 125 | 10.7509 | 133.5 | 6.6 | 6.3 | 6.569 |
| 150 | 10.7531 | 133.3 | 8.3 | 8.0 | 8.398 |
| 200 | 10.7585 | 132.9 | 11.6 | 11.1 | 11.759 |
| 250 | 10.7655 | 132.4 | 14.3 | 13.7 | 14.518 |
| 300 | 10.7736 | 131.8 | 16.4 | 15.7 | 16.669 |
| 350 | 10.7828 | 131.3 | 18.0 | 17.3 | 18.318 |
| 400 | 10.7929 | 130.6 | 19.3 | 18.5 | 19.582 |
| 450 | 10.8038 | 130.0 | 20.3 | 19.4 | 20.561 |
| 500 | 10.8150 | 129.4 | 21.1 | 20.1 | 21.328 |
| 600 | 10.8385 | 128.1 | 22.3 | 21.1 | 22.433 |
| 700 | 10.8631 | 126.8 | 23.2 | 21.7 | 23.174 |
| 800 | 10.8889 | 125.4 | 23.9 | 22.2 | 23.699 |
| 900 | 10.9152 | 124.1 | 24.4 | 22.5 | 24.089 |
| 1000 | 10.9421 | 122.8 | 24.9 | 22.7 | 24.391 |

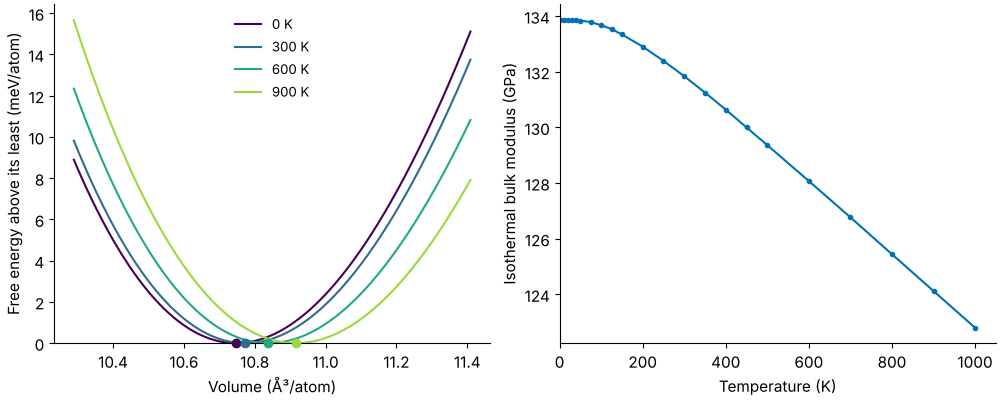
The fitted quasi-harmonic free energy of F1 against volume, each curve measured from its own lowest value, with a dot on each minimum that lies inside the range (left). The bulk modulus is the curvature at the minimum (right).

#### Error bars

The first-order calculation was repeated with a supercell of 1776 atoms, a mesh of 6×6×4 and strains of ±1.0%. Its lowest mode is 0.64 THz. At 300 K the two runs give the following.

| Run | α along a (10⁻⁶/K) | along b | along c | α volume | γ = αBV/Cv | Static B (GPa) | Cp (J/(K mol of atoms)) | Entropy (J/(K mol of atoms)) |
| --- | --- | --- | --- | --- | --- | --- | --- | --- |
| Main | 4.30 | 6.01 | 5.53 | 15.73 | 0.83 | 136.29 | 16.58 | 14.15 |
| Repeated | 4.32 | 5.95 | 5.62 | 15.85 | 0.84 | 136.50 | 16.58 | 14.15 |

The fit over volume was repeated without an outer volume.

| Fit | B (GPa) | α volume (10⁻⁶/K) |
| --- | --- | --- |
| All volumes | 131.84 | 16.38 |
| Without the smallest | 131.93 | 16.26 |
| Without the largest | 132.21 | 16.28 |

| Value | Source | Arithmetic | Change |
| --- | --- | --- | --- |
| Volume expansion, first order (10⁻⁶/K) | supercell, mesh and strain | 15.85 − 15.73 | 0.12 |
| Volume expansion, first order (10⁻⁶/K) | the two theories | 16.38 − 15.73 | 0.65 |
| Volume expansion, quasi-harmonic over volume (10⁻⁶/K) | the two theories | 15.73 − 16.38 | −0.65 |
| Volume expansion, quasi-harmonic over volume (10⁻⁶/K) | the fit's range | 16.26 − 16.38 | −0.12 |
| Grüneisen parameter, αBV/Cv | supercell, mesh and strain | 0.84 − 0.83 | 0.01 |
| Grüneisen parameter, αBV/Cv | the two theories | 0.65 × 0.0530, which is BV/Cv in 10⁶ K | 0.03 |
| Cp (J/(K mol of atoms)) | supercell, mesh and strain | 16.58 − 16.58 | 0.00 |
| Cp (J/(K mol of atoms)) | the expansion's bar | 2 × 0.66/15.73 × 0.07, which is Cp − Cv | 0.01 |
| Vibrational entropy (J/(K mol of atoms)) | supercell, mesh and strain | 14.15 − 14.15 | 0.00 |
| Static bulk modulus (GPa) | supercell, mesh and strain | 136.50 − 136.29 | 0.21 |
| Bulk modulus, quasi-harmonic over volume (GPa) | the fit's range | 132.21 − 131.84 | 0.37 |

A value's bar is the root of the sum of the squares of its changes, and at least one in the last place that is printed.

### The polymorph's values

| At 300 K | Value | Error bar | The bar covers |
| --- | --- | --- | --- |
| Volume expansion, first order (10⁻⁶/K) | 15.7 | ±0.7 | supercell, mesh and strain; the two theories |
| Volume expansion, quasi-harmonic over volume (10⁻⁶/K) | 16.4 | ±0.7 | the two theories; the fit's range |
| Grüneisen parameter, αBV/Cv | 0.83 | ±0.03 | supercell, mesh and strain; the two theories |
| Cp (J/(K mol of atoms)) | 16.58 | ±0.01 | supercell, mesh and strain; the expansion's bar |
| Vibrational entropy (J/(K mol of atoms)) | 14.15 | ±0.01 | supercell, mesh and strain |
| Static bulk modulus (GPa) | 136.3 | ±0.2 | supercell, mesh and strain |
| Bulk modulus, quasi-harmonic over volume (GPa) | 131.8 | ±0.4 | the fit's range |
| Cp (J/(g K)) | 0.562 | ±0.001 | supercell, mesh and strain; the expansion's bar |
| Debye temperature of the hot limit, from the mean square frequency (K) | 959 | not calculated | nothing |

The linear expansion of F1 at 300 K, to first order and in 10⁻⁶/K, is:

| Run | Along a | Along b | Along c | Least principal value | Middle | Greatest |
| --- | --- | --- | --- | --- | --- | --- |
| Main | 4.3 | 6.0 | 5.5 | 2.4 | 6.0 | 7.4 |
| Repeated with other settings | 4.3 | 5.9 | 5.6 | 2.3 | 5.9 | 7.6 |

No bar covers anharmonicity beyond the quasi-harmonic level or the functional's error. No separate long-range electric term is added to the phonons, so the splitting of longitudinal from transverse optical modes is missing at Γ and rough near it. Values above room temperature assume that the phase survives.

## Powder patterns and thermal motion of polymorph F1

DFT here is VASP in r²SCAN+rVV10.

The phonons here are calculated in the learned interatomic potential that was used for the structure search.

A powder pattern is how a laboratory would recognise the phase. The lines' places follow from the cell by Bragg's law, λ = 2d sin θ, and their strengths from the structure factor F = Σ f·exp(−2π² g·U·g)·exp(2πi g·r), summed over the atoms. Here g is the reciprocal vector of length 1/d, r an atom's place, U its tensor of mean square displacements, and f its scattering strength. For X-rays f starts at the atomic number and falls with sin θ/λ, and for neutrons it's a fixed length, which doesn't grow with the atomic number. Both come from standard tables for neutral, natural atoms. The wavelength is set to λ = 1.5406 Å (copper Kα₁) throughout.

Polymorph F1's values are those of ordering F1-1 (P1, 48 atoms) alone. It stands for 100% of the weight at 300 K, which is its own and that of any other orderings that weren't calculated and are assigned to it. It is periodic, so disorder among the sites isn't included.

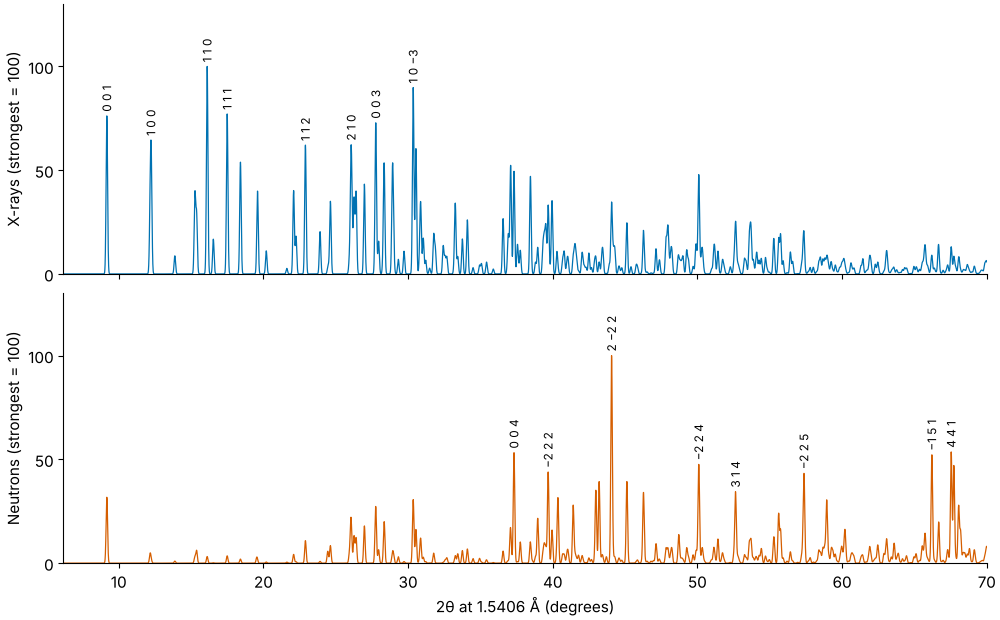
The calculated powder pattern of F1, for X-rays (top) and neutrons (bottom). Lines are given a full width of 0.12°, and some strong peaks are labelled, in the conventional cell of F1, by the reflection that adds the most at their top.

### Polymorph F1

DFT's static cell, in P1, has a = 7.263, b = 7.423 and c = 9.759 Å, with α = 79.6°, β = 89.0° and γ = 82.4°. The thermal strain comes from the learned potential's phonons in twelve strained cells. To first order it is the elastic compliance times Σ E·γ/V, where E is a mode's energy with its zero-point part, γ its Grüneisen tensor and V the volume. At 300 K that gives 0.34%, 0.39% and 0.32% along a, b and c. The cell then has a = 7.287, b = 7.452 and c = 9.790 Å, with α = 79.6°, β = 89.1° and γ = 82.4°, which is 1.0% larger in volume. The fractional coordinates are left as DFT's.

#### Thermal motion

An atom of mass m has U = Σ E·e·e*/(m·ω²), averaged over the mesh's wave vectors and summed over the branches, where E is a mode's energy with its zero-point part and e the atom's part of its eigenvector. These come from the learned potential's harmonic phonons, on a mesh of 8×8×6. A finite mesh misses a little of the longest waves' motion. At 300 K the distinct sites have the following, in Å², with B = 8π²U for the mean.

| Element and Wyckoff letter | x | y | z | Least U | Middle | Greatest | Mean U | B |
| --- | --- | --- | --- | --- | --- | --- | --- | --- |
| O a | 0.5032 | 0.2971 | 0.1203 | 0.0039 | 0.0040 | 0.0052 | 0.0044 | 0.35 |
| O a | 0.8244 | 0.8934 | 0.4114 | 0.0043 | 0.0067 | 0.0111 | 0.0074 | 0.58 |
| O a | 0.7662 | 0.8025 | 0.9054 | 0.0034 | 0.0034 | 0.0046 | 0.0038 | 0.30 |
| O a | 0.9848 | 0.8887 | 0.6965 | 0.0038 | 0.0048 | 0.0066 | 0.0051 | 0.40 |
| O a | 0.6184 | 0.9244 | 0.1367 | 0.0039 | 0.0043 | 0.0068 | 0.0050 | 0.40 |
| O a | 0.1053 | 0.5260 | 0.7046 | 0.0034 | 0.0039 | 0.0050 | 0.0041 | 0.32 |
| O a | 0.1617 | 0.6821 | 0.9181 | 0.0033 | 0.0050 | 0.0067 | 0.0050 | 0.39 |
| O a | 0.2576 | 0.0417 | 0.1237 | 0.0035 | 0.0039 | 0.0066 | 0.0047 | 0.37 |
| O a | 0.3720 | 0.6695 | 0.1232 | 0.0037 | 0.0040 | 0.0047 | 0.0041 | 0.33 |
| O a | 0.5334 | 0.5626 | 0.8980 | 0.0043 | 0.0044 | 0.0057 | 0.0048 | 0.38 |
| O a | 0.5625 | 0.2461 | 0.4520 | 0.0050 | 0.0065 | 0.0119 | 0.0078 | 0.62 |
| O a | 0.4159 | 0.9218 | 0.9141 | 0.0039 | 0.0047 | 0.0055 | 0.0047 | 0.37 |
| O a | 0.7484 | 0.6406 | 0.6947 | 0.0037 | 0.0039 | 0.0051 | 0.0042 | 0.33 |
| O a | 0.8966 | 0.4215 | 0.9121 | 0.0035 | 0.0040 | 0.0046 | 0.0040 | 0.32 |
| O a | 0.9993 | 0.7896 | 0.1741 | 0.0040 | 0.0041 | 0.0077 | 0.0053 | 0.42 |
| O a | 0.9171 | 0.4843 | 0.4074 | 0.0047 | 0.0078 | 0.0109 | 0.0078 | 0.61 |
| O a | 0.2843 | 0.3293 | 0.9134 | 0.0035 | 0.0041 | 0.0050 | 0.0042 | 0.33 |
| O a | 0.4939 | 0.4057 | 0.6842 | 0.0038 | 0.0040 | 0.0061 | 0.0047 | 0.37 |
| O a | 0.1339 | 0.4154 | 0.1686 | 0.0037 | 0.0043 | 0.0087 | 0.0056 | 0.44 |
| O a | 0.8733 | 0.2594 | 0.7050 | 0.0036 | 0.0038 | 0.0047 | 0.0040 | 0.32 |
| O a | 0.6734 | 0.1899 | 0.9203 | 0.0034 | 0.0036 | 0.0055 | 0.0042 | 0.33 |
| O a | 0.7450 | 0.5429 | 0.1396 | 0.0038 | 0.0041 | 0.0069 | 0.0049 | 0.39 |
| O a | 0.1440 | 0.1042 | 0.3975 | 0.0055 | 0.0066 | 0.0119 | 0.0080 | 0.63 |
| O a | 0.0530 | 0.0359 | 0.9037 | 0.0035 | 0.0039 | 0.0050 | 0.0041 | 0.33 |
| O a | 0.2398 | 0.1578 | 0.6845 | 0.0037 | 0.0042 | 0.0067 | 0.0049 | 0.38 |
| O a | 0.8801 | 0.1699 | 0.1847 | 0.0039 | 0.0043 | 0.0093 | 0.0058 | 0.46 |
| O a | 0.3642 | 0.7775 | 0.6905 | 0.0036 | 0.0038 | 0.0048 | 0.0041 | 0.32 |
| O a | 0.6328 | 0.0239 | 0.6893 | 0.0035 | 0.0041 | 0.0064 | 0.0047 | 0.37 |
| Al a | 0.8134 | 0.9455 | 0.2290 | 0.0036 | 0.0038 | 0.0048 | 0.0041 | 0.32 |
| Al a | 0.4601 | 0.1172 | 0.0205 | 0.0031 | 0.0036 | 0.0049 | 0.0039 | 0.31 |
| Al a | 0.9489 | 0.6563 | 0.8263 | 0.0029 | 0.0031 | 0.0047 | 0.0036 | 0.28 |
| Al a | 0.3311 | 0.5424 | 0.7755 | 0.0030 | 0.0036 | 0.0052 | 0.0039 | 0.31 |
| Al a | 0.5887 | 0.7375 | 0.0490 | 0.0036 | 0.0037 | 0.0053 | 0.0042 | 0.33 |
| Al a | 0.1879 | 0.8551 | 0.0497 | 0.0034 | 0.0041 | 0.0051 | 0.0042 | 0.33 |
| Al a | 0.6975 | 0.4086 | 0.7860 | 0.0031 | 0.0033 | 0.0043 | 0.0036 | 0.28 |
| Al a | 0.0873 | 0.2830 | 0.8089 | 0.0029 | 0.0033 | 0.0048 | 0.0036 | 0.29 |
| Al a | 0.3203 | 0.4761 | 0.0507 | 0.0032 | 0.0045 | 0.0055 | 0.0044 | 0.35 |
| Al a | 0.9502 | 0.5586 | 0.2275 | 0.0036 | 0.0042 | 0.0045 | 0.0041 | 0.32 |
| Al a | 0.4592 | 0.2063 | 0.6186 | 0.0035 | 0.0038 | 0.0050 | 0.0041 | 0.32 |
| Al a | 0.8206 | 0.0350 | 0.8187 | 0.0028 | 0.0034 | 0.0046 | 0.0036 | 0.28 |
| Al a | 0.1208 | 0.1802 | 0.2190 | 0.0034 | 0.0044 | 0.0056 | 0.0045 | 0.35 |
| Al a | 0.7339 | 0.3384 | 0.0610 | 0.0036 | 0.0042 | 0.0047 | 0.0042 | 0.33 |
| Al a | 0.2037 | 0.9290 | 0.7715 | 0.0029 | 0.0041 | 0.0063 | 0.0044 | 0.35 |
| Al a | 0.5754 | 0.8013 | 0.7739 | 0.0029 | 0.0036 | 0.0053 | 0.0039 | 0.31 |
| Sc a | 0.9266 | 0.6622 | 0.5354 | 0.0036 | 0.0055 | 0.0085 | 0.0059 | 0.46 |
| Y a | 0.8702 | 0.1506 | 0.5019 | 0.0036 | 0.0075 | 0.0078 | 0.0063 | 0.50 |
| Hg a | 0.3322 | 0.8550 | 0.4051 | 0.0063 | 0.0122 | 0.0317 | 0.0167 | 1.32 |
| Hg a | 0.4811 | 0.5308 | 0.3856 | 0.0057 | 0.0128 | 0.0357 | 0.0181 | 1.43 |

| T (K) | Mean U of O | Mean U of Al | Mean U of Sc | Mean U of Y | Mean U of Hg |
| --- | --- | --- | --- | --- | --- |
| 0 | 0.0026 | 0.0018 | 0.0019 | 0.0015 | 0.0016 |
| 100 | 0.0030 | 0.0022 | 0.0026 | 0.0025 | 0.0060 |
| 200 | 0.0039 | 0.0030 | 0.0041 | 0.0043 | 0.0116 |
| 300 | 0.0050 | 0.0040 | 0.0059 | 0.0063 | 0.0174 |
| 400 | 0.0063 | 0.0051 | 0.0077 | 0.0083 | 0.0231 |
| 600 | 0.0090 | 0.0073 | 0.0113 | 0.0124 | 0.0347 |
| 900 | 0.0131 | 0.0108 | 0.0168 | 0.0185 | 0.0520 |

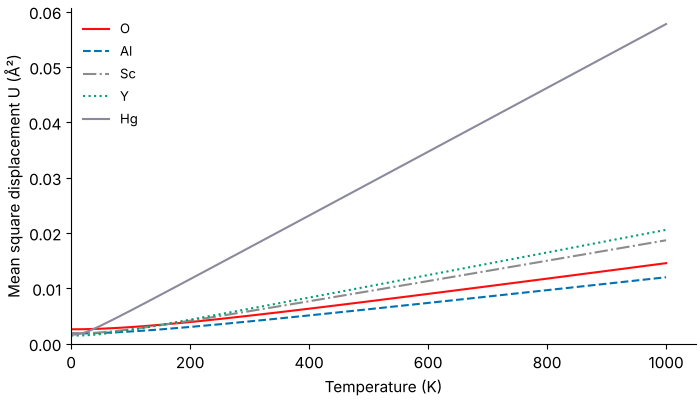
The harmonic mean square displacement along one direction in F1, averaged over directions and over each element's atoms. What remains at 0 K is zero-point motion.

#### The strongest X-ray line, worked through

For 1 1 0, d = 5.4967 Å, so 2θ = 16.11° and sin θ/λ = 0.0910 per Å. Each element's sum is over its atoms in the calculated cell of 48, and holds their phases and thermal factors.

| Element | f (electrons) | Sum, real part | Imaginary part |
| --- | --- | --- | --- |
| O | 7.37 | −0.340 | −0.245 |
| Al | 11.46 | −0.374 | −0.129 |
| Sc | 18.69 | −0.844 | −0.527 |
| Y | 35.84 | 0.987 | 0.130 |
| Hg | 76.68 | 1.355 | 0.979 |

Adding f times each sum gives |F| = 134.4 electrons. The line's strength is |F|² times the number of equivalent reflections, 2, times the Lorentz and polarisation factor (1 + cos²2θ)/(sin²θ·cos θ) = 98.9. Neutrons have the same form without the factor 1 + cos²2θ.

#### Lines

From 2θ = 3.1° to 70°, 371 distinct reflections reach 1% of the strongest for X-rays or for neutrons. These are the 150 strongest. Reflections that overlap are listed apart.

| h k l | d (Å) | 2θ (°) | Equivalents | X-ray F (electrons) | X-ray strength (strongest = 100) | Neutron F (fm) | Neutron strength (strongest = 100) |
| --- | --- | --- | --- | --- | --- | --- | --- |
| 0 0 1 | 9.6300 | 9.18 | 2 | 66.3 | 76.1 | 22.2 | 46.2 |
| 0 1 0 | 7.2661 | 12.17 | 2 | 54.0 | 28.6 | 11.1 | 6.5 |
| 1 0 0 | 7.2230 | 12.24 | 2 | 73.1 | 51.7 | 5.8 | 1.8 |
| 0 1 1 | 6.3769 | 13.88 | 2 | 34.1 | 8.7 | 5.9 | 1.4 |
| 1 0 −1 | 5.8005 | 15.26 | 2 | 78.2 | 37.9 | 11.2 | 4.3 |
| 1 0 1 | 5.7562 | 15.38 | 2 | 67.9 | 28.1 | 16.2 | 8.8 |
| 1 1 0 | 5.4967 | 16.11 | 2 | 134.4 | 100.0 | 12.3 | 4.6 |
| 0 1 −1 | 5.3562 | 16.54 | 2 | 56.5 | 16.8 | 3.0 | 0.3 |
| 1 1 1 | 5.0651 | 17.49 | 2 | 128.3 | 77.1 | 14.0 | 5.1 |
| 0 0 2 | 4.8150 | 18.41 | 2 | 111.4 | 52.3 | 6.4 | 1.0 |
| 1 1 −1 | 4.5276 | 19.59 | 2 | 103.7 | 39.8 | 5.3 | 0.6 |
| 0 1 2 | 4.3934 | 20.20 | 2 | 56.5 | 11.1 | 6.3 | 0.8 |
| 1 0 −2 | 4.0213 | 22.09 | 2 | 117.8 | 40.1 | 19.3 | 6.1 |
| 1 0 2 | 3.9917 | 22.25 | 2 | 79.5 | 18.0 | 7.9 | 1.0 |
| 1 1 2 | 3.8800 | 22.90 | 2 | 152.2 | 62.1 | 32.0 | 15.8 |
| 0 1 −2 | 3.7181 | 23.91 | 2 | 91.2 | 20.3 | 9.3 | 1.2 |
| −1 1 2 | 3.6387 | 24.44 | 2 | 24.1 | 1.4 | 24.1 | 7.9 |
| 2 0 0 | 3.6115 | 24.63 | 2 | 122.2 | 34.4 | 29.9 | 11.9 |
| 2 1 0 | 3.4181 | 26.05 | 2 | 148.4 | 45.1 | 47.1 | 26.7 |
| 1 1 −2 | 3.4093 | 26.12 | 2 | 111.1 | 25.1 | 18.9 | 4.3 |
| 2 0 −1 | 3.3904 | 26.26 | 2 | 133.6 | 35.9 | 40.0 | 18.9 |
| 2 0 1 | 3.3726 | 26.41 | 2 | 140.3 | 39.1 | 38.7 | 17.6 |
| 2 1 1 | 3.3023 | 26.98 | 2 | 150.9 | 43.3 | 48.2 | 26.1 |
| 0 2 −1 | 3.2139 | 27.73 | 2 | 70.6 | 8.9 | 27.7 | 8.2 |
| 1 −1 2 | 3.2112 | 27.76 | 2 | 73.5 | 9.6 | 27.5 | 8.1 |
| 0 0 3 | 3.2100 | 27.77 | 2 | 176.9 | 55.9 | 48.3 | 24.8 |
| 0 2 2 | 3.1884 | 27.96 | 2 | 94.5 | 15.7 | 29.9 | 9.4 |
| 0 1 3 | 3.1530 | 28.28 | 2 | 65.1 | 7.3 | 7.8 | 0.6 |
| 2 1 −1 | 3.1459 | 28.35 | 2 | 171.3 | 50.1 | 53.1 | 28.9 |
| 1 −2 0 | 3.0868 | 28.90 | 2 | 121.1 | 24.1 | 18.8 | 3.5 |
| −1 2 1 | 3.0825 | 28.94 | 2 | 135.8 | 30.2 | 21.5 | 4.5 |
| 2 −1 0 | 3.0768 | 29.00 | 2 | 62.8 | 6.4 | 11.6 | 1.3 |
| 1 2 2 | 3.0433 | 29.32 | 2 | 66.6 | 7.0 | 21.6 | 4.5 |
| −2 1 1 | 3.0039 | 29.72 | 2 | 84.2 | 11.0 | 10.8 | 1.1 |
| 1 1 3 | 2.9432 | 30.34 | 2 | 150.0 | 33.3 | 38.6 | 13.4 |
| 1 0 −3 | 2.9421 | 30.36 | 2 | 196.6 | 57.1 | 59.1 | 31.4 |
| 1 0 3 | 2.9247 | 30.54 | 2 | 203.3 | 60.3 | 51.5 | 23.6 |
| 2 0 −2 | 2.9003 | 30.80 | 2 | 77.4 | 8.6 | 20.7 | 3.7 |
| 2 1 2 | 2.8943 | 30.87 | 2 | 146.8 | 30.7 | 42.6 | 15.8 |
| 2 0 2 | 2.8781 | 31.05 | 2 | 110.5 | 17.2 | 21.9 | 4.2 |
| 2 −1 1 | 2.8629 | 31.22 | 2 | 68.6 | 6.5 | 11.2 | 1.1 |
| 1 −2 1 | 2.8146 | 31.77 | 2 | 116.9 | 18.3 | 29.1 | 7.0 |
| −1 2 2 | 2.8050 | 31.88 | 2 | 94.6 | 11.9 | 4.5 | 0.2 |
| 0 1 −3 | 2.7588 | 32.43 | 2 | 102.1 | 13.4 | 8.2 | 0.5 |
| 2 2 0 | 2.7484 | 32.55 | 2 | 79.0 | 7.9 | 16.7 | 2.2 |
| 2 2 1 | 2.7383 | 32.68 | 2 | 79.9 | 8.0 | 21.8 | 3.7 |
| 2 1 −2 | 2.6913 | 33.26 | 2 | 160.7 | 31.3 | 25.7 | 5.0 |
| 0 2 −2 | 2.6781 | 33.43 | 2 | 83.1 | 8.3 | 29.6 | 6.6 |
| 0 2 3 | 2.6536 | 33.75 | 2 | 119.8 | 16.9 | 34.5 | 8.8 |
| 1 1 −3 | 2.6275 | 34.10 | 2 | 150.5 | 26.0 | 37.0 | 9.9 |
| 0 3 1 | 2.4555 | 36.57 | 2 | 164.3 | 26.6 | 36.5 | 8.5 |
| 1 −2 2 | 2.4320 | 36.93 | 2 | 131.9 | 16.8 | 9.3 | 0.5 |
| 1 3 1 | 2.4238 | 37.06 | 2 | 95.1 | 8.7 | 46.3 | 13.3 |
| 0 3 0 | 2.4220 | 37.09 | 2 | 167.2 | 26.7 | 37.3 | 8.7 |
| −1 2 3 | 2.4217 | 37.09 | 2 | 134.6 | 17.3 | 24.2 | 3.6 |
| 2 −2 0 | 2.4079 | 37.31 | 2 | 104.6 | 10.3 | 5.9 | 0.2 |
| 0 0 4 | 2.4075 | 37.32 | 2 | 115.1 | 12.5 | 101.7 | 63.5 |
| −2 2 1 | 2.4075 | 37.32 | 2 | 159.7 | 24.0 | 35.4 | 7.7 |
| 1 3 0 | 2.3932 | 37.55 | 2 | 115.2 | 12.3 | 12.5 | 0.9 |
| 3 1 0 | 2.3808 | 37.75 | 2 | 111.1 | 11.3 | 49.7 | 14.8 |
| 3 0 −1 | 2.3402 | 38.44 | 2 | 54.2 | 2.6 | 34.3 | 6.8 |
| 3 1 1 | 2.3392 | 38.45 | 2 | 162.5 | 23.3 | 21.5 | 2.7 |
| 0 3 2 | 2.3389 | 38.46 | 2 | 155.4 | 21.3 | 31.3 | 5.7 |
| 1 3 2 | 2.3100 | 38.96 | 2 | 122.2 | 12.8 | 74.4 | 31.4 |
| 1 0 −4 | 2.2895 | 39.32 | 2 | 121.6 | 12.4 | 34.4 | 6.6 |
| 3 1 −1 | 2.2843 | 39.41 | 2 | 135.9 | 15.4 | 46.0 | 11.8 |
| 1 0 4 | 2.2785 | 39.52 | 2 | 162.0 | 21.8 | 43.3 | 10.4 |
| 2 −2 1 | 2.2705 | 39.66 | 2 | 61.3 | 3.1 | 43.3 | 10.3 |
| −2 2 2 | 2.2694 | 39.68 | 2 | 183.9 | 27.8 | 98.1 | 53.0 |
| 0 3 −1 | 2.2551 | 39.95 | 2 | 168.7 | 23.1 | 49.3 | 13.2 |
| 2 1 −3 | 2.2550 | 39.95 | 2 | 122.8 | 12.2 | 43.0 | 10.0 |
| −1 3 1 | 2.2371 | 40.28 | 2 | 106.9 | 9.1 | 32.0 | 5.5 |
| 1 3 −1 | 2.2330 | 40.36 | 2 | 45.1 | 1.6 | 89.7 | 42.9 |
| 0 2 −3 | 2.2162 | 40.68 | 2 | 92.5 | 6.7 | 33.6 | 5.9 |
| 1 −3 0 | 2.2104 | 40.79 | 2 | 115.6 | 10.3 | 33.1 | 5.7 |
| 0 2 4 | 2.1967 | 41.06 | 2 | 90.2 | 6.2 | 37.6 | 7.3 |
| 3 1 2 | 2.1787 | 41.41 | 2 | 98.4 | 7.2 | 88.6 | 40.0 |
| 0 1 −4 | 2.1719 | 41.55 | 2 | 102.7 | 7.8 | 20.3 | 2.1 |
| 2 3 1 | 2.1672 | 41.64 | 2 | 93.9 | 6.5 | 24.4 | 3.0 |
| −1 3 2 | 2.1489 | 42.01 | 2 | 97.2 | 6.8 | 28.9 | 4.2 |
| 0 3 3 | 2.1256 | 42.49 | 2 | 119.4 | 10.1 | 27.5 | 3.7 |
| 1 3 3 | 2.1028 | 42.98 | 2 | 102.5 | 7.2 | 103.3 | 50.9 |
| 3 1 −2 | 2.0923 | 43.20 | 2 | 92.1 | 5.8 | 110.0 | 57.2 |
| 2 3 2 | 2.0837 | 43.39 | 2 | 106.6 | 7.7 | 30.6 | 4.4 |
| 1 −3 1 | 2.0803 | 43.47 | 2 | 116.0 | 9.0 | 26.6 | 3.3 |
| 2 −2 2 | 2.0539 | 44.05 | 2 | 200.7 | 26.3 | 147.9 | 100.0 |
| −2 2 3 | 2.0526 | 44.08 | 2 | 102.1 | 6.8 | 101.8 | 47.3 |
| 3 2 −1 | 2.0474 | 44.20 | 2 | 103.2 | 6.9 | 20.4 | 1.9 |
| 2 1 4 | 2.0437 | 44.29 | 2 | 130.2 | 10.9 | 29.7 | 4.0 |
| 1 3 −2 | 2.0078 | 45.12 | 2 | 198.8 | 24.4 | 114.3 | 57.3 |
| 3 1 3 | 1.9606 | 46.27 | 2 | 188.9 | 20.8 | 108.5 | 49.4 |
| 2 3 3 | 1.9270 | 47.12 | 2 | 118.3 | 7.8 | 41.4 | 7.0 |
| 0 0 5 | 1.9260 | 47.15 | 2 | 91.3 | 4.7 | 41.9 | 7.1 |
| 2 1 −4 | 1.9007 | 47.82 | 2 | 146.8 | 11.7 | 44.7 | 7.9 |
| −3 2 1 | 1.8960 | 47.94 | 2 | 127.3 | 8.7 | 30.5 | 3.7 |
| 3 −2 0 | 1.8955 | 47.96 | 2 | 137.3 | 10.1 | 35.3 | 4.9 |
| 1 −3 2 | 1.8930 | 48.02 | 2 | 110.6 | 6.6 | 24.4 | 2.3 |
| 3 2 −2 | 1.8882 | 48.15 | 2 | 132.3 | 9.3 | 40.1 | 6.3 |
| 0 3 4 | 1.8851 | 48.24 | 2 | 131.8 | 9.2 | 47.4 | 8.8 |
| 1 3 4 | 1.8684 | 48.70 | 2 | 32.1 | 0.5 | 43.8 | 7.4 |
| 3 1 −3 | 1.8673 | 48.73 | 2 | 41.7 | 0.9 | 44.8 | 7.7 |
| 1 0 5 | 1.8573 | 49.01 | 2 | 116.3 | 6.9 | 7.2 | 0.2 |
| 1 4 1 | 1.8485 | 49.25 | 2 | 148.3 | 11.1 | 52.6 | 10.4 |
| 3 −2 1 | 1.8255 | 49.92 | 2 | 136.9 | 9.2 | 40.0 | 5.9 |
| 2 −2 3 | 1.8206 | 50.06 | 2 | 170.3 | 14.1 | 65.7 | 15.9 |
| −2 2 4 | 1.8194 | 50.10 | 2 | 238.5 | 27.7 | 114.7 | 48.3 |
| 1 4 0 | 1.8192 | 50.10 | 2 | 130.8 | 8.3 | 46.8 | 8.0 |
| 1 4 2 | 1.8116 | 50.33 | 2 | 143.8 | 10.0 | 50.0 | 9.1 |
| 0 3 −3 | 1.7854 | 51.12 | 2 | 120.9 | 6.8 | 47.7 | 8.1 |
| −1 3 4 | 1.7826 | 51.20 | 2 | 127.8 | 7.6 | 30.3 | 3.2 |
| 1 3 −3 | 1.7757 | 51.42 | 2 | 151.6 | 10.5 | 67.2 | 15.9 |
| 3 1 4 | 1.7377 | 52.63 | 2 | 208.8 | 19.0 | 117.3 | 46.6 |
| 2 1 5 | 1.7360 | 52.68 | 2 | 134.4 | 7.8 | 37.2 | 4.7 |
| 4 2 0 | 1.7091 | 53.58 | 2 | 125.4 | 6.6 | 38.2 | 4.8 |
| 3 −2 2 | 1.7065 | 53.67 | 2 | 152.1 | 9.6 | 36.1 | 4.3 |
| 4 2 1 | 1.7055 | 53.70 | 2 | 128.7 | 6.9 | 42.5 | 5.9 |
| 4 −1 0 | 1.7009 | 53.86 | 2 | 127.9 | 6.8 | 33.7 | 3.7 |
| 1 −3 3 | 1.6937 | 54.10 | 2 | 132.0 | 7.1 | 22.6 | 1.7 |
| 3 2 4 | 1.6845 | 54.43 | 2 | 100.0 | 4.0 | 46.4 | 6.9 |
| −3 1 4 | 1.6767 | 54.70 | 2 | 140.0 | 7.8 | 39.4 | 4.9 |
| 4 −1 1 | 1.6609 | 55.26 | 2 | 145.4 | 8.2 | 48.1 | 7.2 |
| 0 3 5 | 1.6596 | 55.31 | 2 | 121.1 | 5.7 | 51.0 | 8.1 |
| 3 1 −4 | 1.6513 | 55.61 | 2 | 185.4 | 13.2 | 103.6 | 33.2 |
| 1 3 5 | 1.6477 | 55.75 | 2 | 221.6 | 18.8 | 85.9 | 22.7 |
| −4 1 2 | 1.6293 | 56.43 | 2 | 132.5 | 6.5 | 36.5 | 4.0 |
| 2 −2 4 | 1.6056 | 57.34 | 2 | 148.0 | 7.8 | 86.2 | 21.9 |
| 0 0 6 | 1.6050 | 57.36 | 2 | 131.7 | 6.2 | 64.3 | 12.2 |
| −2 2 5 | 1.6045 | 57.38 | 2 | 123.7 | 5.5 | 102.4 | 30.9 |
| 1 0 −6 | 1.5694 | 58.79 | 2 | 99.4 | 3.3 | 50.4 | 7.2 |
| 1 3 −4 | 1.5659 | 58.93 | 2 | 129.5 | 5.6 | 121.9 | 42.0 |
| 2 3 5 | 1.5580 | 59.26 | 2 | 92.1 | 2.8 | 54.6 | 8.4 |
| 4 3 1 | 1.5554 | 59.37 | 2 | 61.8 | 1.3 | 48.7 | 6.6 |
| −2 4 2 | 1.5413 | 59.97 | 2 | 110.1 | 3.9 | 60.7 | 10.1 |
| 3 1 5 | 1.5361 | 60.19 | 2 | 83.1 | 2.2 | 84.5 | 19.5 |
| 2 1 6 | 1.4978 | 61.90 | 2 | 135.2 | 5.5 | 57.4 | 8.7 |
| 3 4 3 | 1.4858 | 62.45 | 2 | 129.5 | 5.0 | 63.3 | 10.4 |
| 0 5 1 | 1.4766 | 62.89 | 2 | 65.8 | 1.3 | 50.1 | 6.4 |
| 4 −1 3 | 1.4730 | 63.06 | 2 | 143.6 | 6.0 | 64.6 | 10.7 |
| 3 1 −5 | 1.4614 | 63.62 | 2 | 30.1 | 0.3 | 56.3 | 8.0 |
| 0 5 3 | 1.4234 | 65.53 | 2 | 86.3 | 2.0 | 53.7 | 7.0 |
| −2 2 6 | 1.4194 | 65.73 | 2 | 170.5 | 7.7 | 79.7 | 15.3 |
| −1 5 1 | 1.4105 | 66.20 | 2 | 175.7 | 8.1 | 178.0 | 75.6 |
| −1 5 2 | 1.4015 | 66.68 | 2 | 155.3 | 6.2 | 98.1 | 22.7 |
| 4 4 1 | 1.3858 | 67.54 | 2 | 218.2 | 11.9 | 180.8 | 75.8 |
| 5 −1 0 | 1.3825 | 67.72 | 2 | 180.9 | 8.1 | 171.2 | 67.7 |
| −5 1 1 | 1.3766 | 68.05 | 2 | 149.9 | 5.5 | 125.6 | 36.2 |
| 4 4 0 | 1.3742 | 68.19 | 2 | 65.7 | 1.1 | 95.2 | 20.8 |
| 3 1 6 | 1.3634 | 68.80 | 2 | 30.5 | 0.2 | 58.7 | 7.8 |
| 4 −1 4 | 1.3578 | 69.13 | 2 | 115.3 | 3.2 | 60.7 | 8.3 |
| 1 −5 1 | 1.3430 | 70.00 | 2 | 115.8 | 3.1 | 65.4 | 9.4 |

### Limits

Texture, absorption, anomalous scattering and diffuse scattering are left out. Each ordering is periodic, so lines that come only from its order would be weaker, broader or absent in a disordered sample. Neutrons are strongly absorbed by natural Hg, and that absorption is left out. No separate long-range electric term is added to the phonons, so the splitting of longitudinal from transverse optical modes is missing at Γ and rough near it.

## Local structure and the atoms' vibrations of polymorph F1

The phonons here are calculated in the learned interatomic potential that was used for the structure search.

Total scattering and X-ray absorption fine structure see distances between atoms, blurred by vibration. Neighbours tend to move together, so the blur is less than their separate motions would give. For two atoms joined by the unit vector d, the mean square relative displacement is σ² = d·U₁·d + d·U₂·d − 2⟨(d·u₁)(d·u₂)⟩, where U is an atom's own mean square displacement and the last term is summed over all the phonons with their phases.

Polymorph F1's values are those of ordering F1-1 (P1, 48 atoms) alone. It stands for 100% of the weight at 300 K, which is its own and that of any other orderings that weren't calculated and are assigned to it. It is periodic, so disorder among the sites isn't included.

### Polymorph F1

The phonons are the learned potential's, from a supercell of 3552 atoms and a mesh of 8×8×6 wave vectors. Distances are those of its static structure, with no thermal expansion.

#### Near contacts

Each row is a set of contacts that symmetry makes equal, in the first shell of its two elements. Two elements are listed if their shortest distance is within 1.25 times the larger of their nearest-neighbour distances. A shell ends at the widest gap in their distances that begins within 1.35 times the shortest. σ² is in Å². The last column is the share of the two atoms' separate motion at 300 K that their moving together removes.

| Pair | Length (Å) | In the primitive cell | σ² at 20 K | σ² at 100 K | σ² at 200 K | σ² at 300 K | σ² at 450 K | σ² at 600 K | Correlation |
| --- | --- | --- | --- | --- | --- | --- | --- | --- | --- |
| Al–O | 1.714 | 1 | 0.0020 | 0.0020 | 0.0020 | 0.0021 | 0.0024 | 0.0027 | 70% |
| Al–O | 1.727 | 1 | 0.0021 | 0.0021 | 0.0021 | 0.0022 | 0.0025 | 0.0029 | 72% |
| Al–O | 1.735 | 1 | 0.0022 | 0.0022 | 0.0022 | 0.0023 | 0.0027 | 0.0031 | 79% |
| Al–O | 1.737 | 1 | 0.0021 | 0.0021 | 0.0021 | 0.0023 | 0.0026 | 0.0030 | 72% |
| Al–O | 1.747 | 1 | 0.0021 | 0.0022 | 0.0022 | 0.0023 | 0.0026 | 0.0031 | 69% |
| Al–O | 1.751 | 1 | 0.0023 | 0.0023 | 0.0023 | 0.0025 | 0.0028 | 0.0033 | 71% |
| Al–O | 1.757 | 1 | 0.0022 | 0.0022 | 0.0023 | 0.0025 | 0.0028 | 0.0033 | 69% |
| Al–O | 1.758 | 1 | 0.0023 | 0.0023 | 0.0023 | 0.0025 | 0.0029 | 0.0034 | 70% |
| Al–O | 1.763 | 1 | 0.0022 | 0.0023 | 0.0023 | 0.0025 | 0.0029 | 0.0034 | 66% |
| Al–O | 1.765 | 1 | 0.0024 | 0.0024 | 0.0025 | 0.0026 | 0.0031 | 0.0036 | 71% |
| Al–O | 1.768 | 1 | 0.0023 | 0.0023 | 0.0024 | 0.0026 | 0.0030 | 0.0036 | 65% |
| Al–O | 1.770 | 1 | 0.0023 | 0.0023 | 0.0023 | 0.0025 | 0.0029 | 0.0034 | 67% |
| Al–O | 1.771 | 1 | 0.0024 | 0.0024 | 0.0025 | 0.0026 | 0.0031 | 0.0036 | 72% |
| Al–O | 1.779 | 1 | 0.0024 | 0.0024 | 0.0024 | 0.0026 | 0.0030 | 0.0036 | 67% |
| Al–O | 1.781 | 1 | 0.0024 | 0.0024 | 0.0025 | 0.0026 | 0.0031 | 0.0037 | 60% |
| Al–O | 1.783 | 1 | 0.0024 | 0.0024 | 0.0025 | 0.0027 | 0.0032 | 0.0039 | 68% |
| Al–O | 1.789 | 1 | 0.0024 | 0.0024 | 0.0025 | 0.0027 | 0.0032 | 0.0038 | 62% |
| Al–O | 1.789 | 1 | 0.0024 | 0.0024 | 0.0025 | 0.0027 | 0.0032 | 0.0038 | 60% |
| Al–O | 1.791 | 1 | 0.0025 | 0.0025 | 0.0026 | 0.0029 | 0.0035 | 0.0041 | 68% |
| Al–O | 1.792 | 1 | 0.0025 | 0.0025 | 0.0026 | 0.0028 | 0.0034 | 0.0040 | 67% |
| Al–O | 1.795 | 1 | 0.0025 | 0.0025 | 0.0026 | 0.0028 | 0.0034 | 0.0040 | 69% |
| Al–O | 1.796 | 1 | 0.0025 | 0.0025 | 0.0026 | 0.0028 | 0.0033 | 0.0039 | 67% |
| Al–O | 1.796 | 1 | 0.0025 | 0.0025 | 0.0026 | 0.0028 | 0.0033 | 0.0039 | 63% |
| Al–O | 1.801 | 1 | 0.0025 | 0.0025 | 0.0026 | 0.0028 | 0.0033 | 0.0040 | 63% |
| Al–O | 1.805 | 1 | 0.0026 | 0.0026 | 0.0027 | 0.0030 | 0.0036 | 0.0044 | 66% |
| Al–O | 1.806 | 1 | 0.0026 | 0.0026 | 0.0027 | 0.0029 | 0.0035 | 0.0042 | 64% |
| Al–O | 1.806 | 1 | 0.0026 | 0.0026 | 0.0027 | 0.0030 | 0.0035 | 0.0043 | 61% |
| Al–O | 1.808 | 1 | 0.0026 | 0.0026 | 0.0027 | 0.0030 | 0.0036 | 0.0044 | 68% |
| Al–O | 1.813 | 1 | 0.0026 | 0.0026 | 0.0027 | 0.0030 | 0.0036 | 0.0043 | 61% |
| Al–O | 1.813 | 1 | 0.0026 | 0.0026 | 0.0027 | 0.0030 | 0.0036 | 0.0043 | 61% |
| Al–O | 1.814 | 1 | 0.0026 | 0.0026 | 0.0028 | 0.0031 | 0.0037 | 0.0045 | 66% |
| Al–O | 1.819 | 1 | 0.0026 | 0.0026 | 0.0027 | 0.0029 | 0.0035 | 0.0042 | 56% |
| Al–O | 1.826 | 1 | 0.0027 | 0.0027 | 0.0028 | 0.0031 | 0.0038 | 0.0046 | 62% |
| Al–O | 1.836 | 1 | 0.0028 | 0.0028 | 0.0030 | 0.0033 | 0.0040 | 0.0048 | 58% |
| Al–O | 1.838 | 1 | 0.0028 | 0.0028 | 0.0030 | 0.0033 | 0.0040 | 0.0049 | 58% |
| Al–O | 1.841 | 1 | 0.0027 | 0.0027 | 0.0028 | 0.0031 | 0.0037 | 0.0045 | 52% |
| Al–O | 1.841 | 1 | 0.0028 | 0.0028 | 0.0029 | 0.0032 | 0.0039 | 0.0047 | 55% |
| Al–O | 1.843 | 1 | 0.0027 | 0.0028 | 0.0029 | 0.0032 | 0.0039 | 0.0047 | 51% |
| Al–O | 1.844 | 1 | 0.0029 | 0.0030 | 0.0032 | 0.0036 | 0.0044 | 0.0055 | 60% |
| Al–O | 1.846 | 1 | 0.0028 | 0.0028 | 0.0030 | 0.0033 | 0.0040 | 0.0049 | 57% |
| Al–O | 1.859 | 1 | 0.0028 | 0.0029 | 0.0030 | 0.0034 | 0.0042 | 0.0051 | 53% |
| Al–O | 1.864 | 1 | 0.0028 | 0.0028 | 0.0030 | 0.0033 | 0.0041 | 0.0050 | 49% |
| Al–O | 1.864 | 1 | 0.0030 | 0.0030 | 0.0032 | 0.0036 | 0.0045 | 0.0055 | 52% |
| Al–O | 1.868 | 1 | 0.0030 | 0.0030 | 0.0033 | 0.0037 | 0.0046 | 0.0057 | 55% |
| Al–O | 1.868 | 1 | 0.0029 | 0.0029 | 0.0031 | 0.0035 | 0.0043 | 0.0052 | 52% |
| Al–O | 1.869 | 1 | 0.0030 | 0.0030 | 0.0032 | 0.0036 | 0.0045 | 0.0056 | 52% |
| Al–O | 1.870 | 1 | 0.0031 | 0.0031 | 0.0034 | 0.0039 | 0.0049 | 0.0060 | 59% |
| Al–O | 1.872 | 1 | 0.0029 | 0.0029 | 0.0031 | 0.0035 | 0.0044 | 0.0054 | 48% |
| Al–O | 1.884 | 1 | 0.0030 | 0.0030 | 0.0032 | 0.0037 | 0.0045 | 0.0056 | 55% |
| Al–O | 1.891 | 1 | 0.0030 | 0.0031 | 0.0033 | 0.0037 | 0.0047 | 0.0057 | 48% |
| Al–O | 1.892 | 1 | 0.0032 | 0.0032 | 0.0035 | 0.0040 | 0.0051 | 0.0063 | 52% |
| Al–O | 1.903 | 1 | 0.0030 | 0.0030 | 0.0033 | 0.0038 | 0.0047 | 0.0058 | 44% |
| Al–O | 1.904 | 1 | 0.0031 | 0.0032 | 0.0034 | 0.0039 | 0.0048 | 0.0060 | 50% |
| Al–O | 1.904 | 1 | 0.0033 | 0.0033 | 0.0035 | 0.0041 | 0.0051 | 0.0063 | 46% |
| Al–O | 1.910 | 1 | 0.0034 | 0.0034 | 0.0037 | 0.0043 | 0.0055 | 0.0069 | 48% |
| Al–O | 1.913 | 1 | 0.0032 | 0.0033 | 0.0036 | 0.0042 | 0.0054 | 0.0067 | 46% |
| Al–O | 1.916 | 1 | 0.0035 | 0.0035 | 0.0039 | 0.0046 | 0.0059 | 0.0074 | 48% |
| Al–O | 1.916 | 1 | 0.0033 | 0.0033 | 0.0036 | 0.0042 | 0.0053 | 0.0066 | 43% |
| Al–O | 1.917 | 1 | 0.0033 | 0.0033 | 0.0036 | 0.0042 | 0.0054 | 0.0067 | 44% |
| Al–O | 1.922 | 1 | 0.0034 | 0.0034 | 0.0037 | 0.0043 | 0.0055 | 0.0069 | 43% |
| Al–O | 1.923 | 1 | 0.0033 | 0.0033 | 0.0037 | 0.0043 | 0.0056 | 0.0069 | 46% |
| Al–O | 1.927 | 1 | 0.0034 | 0.0035 | 0.0038 | 0.0044 | 0.0056 | 0.0070 | 43% |
| Al–O | 1.932 | 1 | 0.0034 | 0.0034 | 0.0037 | 0.0044 | 0.0056 | 0.0070 | 43% |
| Al–O | 1.935 | 1 | 0.0032 | 0.0033 | 0.0037 | 0.0043 | 0.0055 | 0.0068 | 43% |
| Al–O | 1.942 | 1 | 0.0036 | 0.0036 | 0.0040 | 0.0048 | 0.0062 | 0.0077 | 42% |
| Al–O | 1.943 | 1 | 0.0035 | 0.0036 | 0.0039 | 0.0046 | 0.0060 | 0.0075 | 37% |
| Al–O | 1.948 | 1 | 0.0037 | 0.0038 | 0.0042 | 0.0050 | 0.0066 | 0.0083 | 41% |
| Al–O | 1.953 | 1 | 0.0034 | 0.0035 | 0.0039 | 0.0047 | 0.0060 | 0.0076 | 41% |
| Al–O | 1.981 | 1 | 0.0038 | 0.0039 | 0.0045 | 0.0054 | 0.0071 | 0.0090 | 32% |
| Al–O | 1.984 | 1 | 0.0038 | 0.0039 | 0.0044 | 0.0053 | 0.0070 | 0.0089 | 31% |
| Al–O | 1.985 | 1 | 0.0040 | 0.0040 | 0.0046 | 0.0056 | 0.0073 | 0.0093 | 32% |
| Al–O | 1.988 | 1 | 0.0039 | 0.0040 | 0.0046 | 0.0055 | 0.0073 | 0.0092 | 33% |
| Al–O | 1.998 | 1 | 0.0040 | 0.0042 | 0.0050 | 0.0062 | 0.0083 | 0.0105 | 26% |
| Al–O | 1.998 | 1 | 0.0040 | 0.0041 | 0.0049 | 0.0060 | 0.0080 | 0.0101 | 32% |
| Al–O | 2.009 | 1 | 0.0045 | 0.0046 | 0.0056 | 0.0070 | 0.0094 | 0.0121 | 25% |
| Al–O | 2.014 | 1 | 0.0042 | 0.0044 | 0.0052 | 0.0064 | 0.0086 | 0.0110 | 27% |
| Al–O | 2.026 | 1 | 0.0045 | 0.0047 | 0.0058 | 0.0074 | 0.0100 | 0.0129 | 22% |
| Al–O | 2.031 | 1 | 0.0044 | 0.0046 | 0.0055 | 0.0069 | 0.0093 | 0.0119 | 24% |
| Al–O | 2.031 | 1 | 0.0043 | 0.0044 | 0.0053 | 0.0066 | 0.0090 | 0.0115 | 21% |
| Al–O | 2.040 | 1 | 0.0048 | 0.0050 | 0.0063 | 0.0080 | 0.0110 | 0.0141 | 18% |
| Al–O | 2.061 | 1 | 0.0047 | 0.0051 | 0.0064 | 0.0083 | 0.0115 | 0.0148 | 16% |
| Al–O | 2.091 | 1 | 0.0051 | 0.0056 | 0.0073 | 0.0095 | 0.0133 | 0.0172 | 9% |
| Al–O | 2.138 | 1 | 0.0052 | 0.0056 | 0.0073 | 0.0095 | 0.0133 | 0.0172 | 7% |
| Al–O | 2.153 | 1 | 0.0053 | 0.0057 | 0.0074 | 0.0097 | 0.0136 | 0.0176 | 3% |
| Al–O | 2.163 | 1 | 0.0056 | 0.0061 | 0.0081 | 0.0107 | 0.0150 | 0.0195 | 4% |
| Al–O | 2.194 | 1 | 0.0051 | 0.0056 | 0.0074 | 0.0098 | 0.0137 | 0.0177 | 2% |
| Al–O | 2.212 | 1 | 0.0051 | 0.0057 | 0.0075 | 0.0099 | 0.0138 | 0.0179 | 1% |
| Sc–O | 1.979 | 1 | 0.0025 | 0.0025 | 0.0026 | 0.0030 | 0.0037 | 0.0045 | 72% |
| Sc–O | 1.991 | 1 | 0.0027 | 0.0028 | 0.0030 | 0.0035 | 0.0044 | 0.0055 | 75% |
| Sc–O | 2.002 | 1 | 0.0024 | 0.0025 | 0.0027 | 0.0031 | 0.0039 | 0.0047 | 65% |
| Sc–O | 2.132 | 1 | 0.0029 | 0.0030 | 0.0034 | 0.0041 | 0.0054 | 0.0068 | 49% |
| Sc–O | 2.522 | 1 | 0.0054 | 0.0070 | 0.0106 | 0.0147 | 0.0212 | 0.0278 | −12% |
| Y–O | 2.240 | 1 | 0.0030 | 0.0031 | 0.0036 | 0.0044 | 0.0059 | 0.0075 | 63% |
| Y–O | 2.264 | 1 | 0.0026 | 0.0027 | 0.0032 | 0.0039 | 0.0051 | 0.0065 | 54% |
| Y–O | 2.279 | 1 | 0.0034 | 0.0036 | 0.0044 | 0.0056 | 0.0076 | 0.0098 | 65% |
| Y–O | 2.299 | 1 | 0.0033 | 0.0035 | 0.0042 | 0.0053 | 0.0071 | 0.0092 | 56% |
| Y–O | 2.526 | 1 | 0.0044 | 0.0055 | 0.0080 | 0.0110 | 0.0158 | 0.0206 | 15% |
| Y–O | 2.555 | 1 | 0.0049 | 0.0063 | 0.0095 | 0.0133 | 0.0191 | 0.0251 | 10% |
| Y–O | 2.635 | 1 | 0.0043 | 0.0054 | 0.0080 | 0.0110 | 0.0158 | 0.0207 | 5% |
| Hg–O | 2.084 | 1 | 0.0022 | 0.0023 | 0.0026 | 0.0030 | 0.0038 | 0.0048 | 77% |
| Hg–O | 2.113 | 1 | 0.0024 | 0.0025 | 0.0029 | 0.0034 | 0.0045 | 0.0057 | 76% |
| Hg–Hg | 2.519 | 1 | 0.0009 | 0.0010 | 0.0016 | 0.0022 | 0.0031 | 0.0041 | 85% |

Where a shell is narrow, a measurement sees its thermal σ² and the static variance of its lengths added together. By kind, and split at any gap of over 0.2 Å, these are:

| Pair | Contacts in the primitive cell | Mean length (Å) | Static variance (Å²) | Thermal σ² at 20 K (Å²) | At 300 K | Range of lengths (Å) | Range of σ² at 300 K |
| --- | --- | --- | --- | --- | --- | --- | --- |
| Al–O | 87 | 1.886 | 0.0127 | 0.0032 | 0.0042 | 1.714 to 2.212 | 0.0021 to 0.0107 |
| Sc–O from 1.98 Å | 4 | 2.026 | 0.0038 | 0.0026 | 0.0034 | 1.979 to 2.132 | 0.0030 to 0.0041 |
| Sc–O from 2.52 Å | 1 | 2.522 | 0.0000 | 0.0054 | 0.0147 | 2.522 to 2.522 | 0.0147 to 0.0147 |
| Y–O from 2.24 Å | 4 | 2.270 | 0.0005 | 0.0031 | 0.0048 | 2.240 to 2.299 | 0.0039 to 0.0056 |
| Y–O from 2.53 Å | 3 | 2.572 | 0.0021 | 0.0045 | 0.0118 | 2.526 to 2.635 | 0.0110 to 0.0133 |
| Hg–O | 2 | 2.099 | 0.0002 | 0.0023 | 0.0032 | 2.084 to 2.113 | 0.0030 to 0.0034 |
| Hg–Hg | 1 | 2.519 | 0.0000 | 0.0009 | 0.0022 | 2.519 to 2.519 | 0.0022 to 0.0022 |

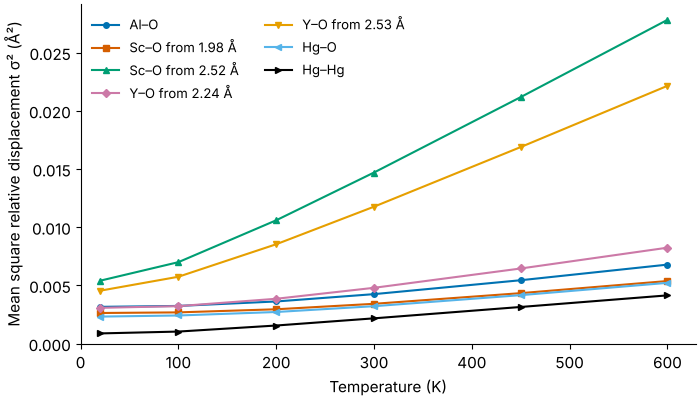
The mean σ² of each kind of near contact in F1. A stiff bond has a small value that rises slowly.

#### Pair distribution

Every pair within 13.5 Å adds a Gaussian of variance σ² at its distance. With ρᵢⱼ(r) the pairs of two elements per Å and per atom, each counted from both of its atoms, ρ the atoms per Å³ and w an element's weight, G(r) = Σ wᵢ·wⱼ·ρᵢⱼ(r)/(⟨w⟩²·r) − 4πr·ρ. Here ρ = 1/10.663. For X-rays w is taken as the atomic number, and for neutrons it is the natural element's scattering length in pymatgen's table. At 300 K, in 1/Å²:

| r (Å) | X-rays | neutrons |
| --- | --- | --- |
| 1.20 | −1.41 | −1.41 |
| 1.30 | −1.53 | −1.53 |
| 1.40 | −1.65 | −1.65 |
| 1.50 | −1.77 | −1.77 |
| 1.60 | −1.86 | −1.86 |
| 1.70 | −0.70 | −0.47 |
| 1.80 | 1.83 | 2.55 |
| 1.90 | 0.92 | 1.66 |
| 2.00 | −0.16 | 0.70 |
| 2.10 | −0.70 | −0.61 |
| 2.20 | −1.60 | −1.56 |
| 2.30 | −1.94 | −1.96 |
| 2.40 | −2.22 | −2.18 |
| 2.50 | 2.63 | 0.17 |
| 2.60 | 0.07 | 1.70 |
| 2.70 | −0.12 | 2.58 |
| 2.80 | 0.76 | 3.56 |
| 2.90 | 0.08 | 1.59 |
| 3.00 | −0.80 | −0.86 |
| 3.10 | −1.07 | −1.46 |
| 3.20 | −0.64 | −0.89 |
| 3.30 | −0.13 | −0.21 |
| 3.40 | 0.16 | −0.08 |
| 3.50 | 0.31 | −0.30 |
| 3.60 | 0.28 | −0.55 |
| 3.70 | 0.80 | −0.16 |
| 3.80 | 1.17 | 0.09 |
| 3.90 | 0.87 | −0.57 |
| 4.00 | 0.56 | −1.00 |
| 4.10 | 0.25 | −0.92 |
| 4.20 | 0.26 | −0.21 |
| 4.30 | 0.82 | 0.90 |
| 4.40 | 1.02 | 1.46 |
| 4.50 | −0.32 | 0.56 |
| 4.60 | −1.43 | 0.25 |
| 4.70 | −1.35 | 1.03 |
| 4.80 | −0.81 | 1.73 |
| 4.90 | −0.87 | 1.05 |
| 5.00 | −0.74 | 0.02 |
| 5.10 | −0.01 | −0.54 |
| 5.20 | 0.14 | −0.93 |
| 5.30 | −0.04 | −0.99 |
| 5.40 | 0.01 | −0.39 |
| 5.50 | 0.11 | 0.15 |
| 5.60 | −0.05 | 0.03 |
| 5.70 | −0.18 | −0.43 |
| 5.80 | 0.34 | −0.64 |
| 5.90 | 0.72 | −0.58 |
| 6.00 | 0.52 | −0.48 |
| 6.10 | −0.42 | −0.47 |
| 6.20 | −1.25 | −0.53 |
| 6.30 | −1.30 | −0.62 |
| 6.40 | −0.90 | −0.50 |
| 6.50 | −0.61 | −0.36 |
| 6.60 | 0.01 | 0.29 |
| 6.70 | 0.27 | 0.52 |
| 6.80 | −0.17 | −0.09 |
| 6.90 | −0.29 | −0.39 |
| 7.00 | 0.29 | 0.08 |
| 7.10 | 1.15 | 0.92 |
| 7.20 | 2.25 | 1.99 |
| 7.30 | 2.91 | 2.65 |
| 7.40 | 2.91 | 2.28 |
| 7.50 | 1.85 | 0.62 |
| 7.60 | 0.54 | −0.80 |
| 7.70 | −0.48 | −1.36 |
| 7.80 | −1.06 | −1.55 |
| 7.90 | −1.31 | −1.67 |
| 8.00 | −1.31 | −1.40 |

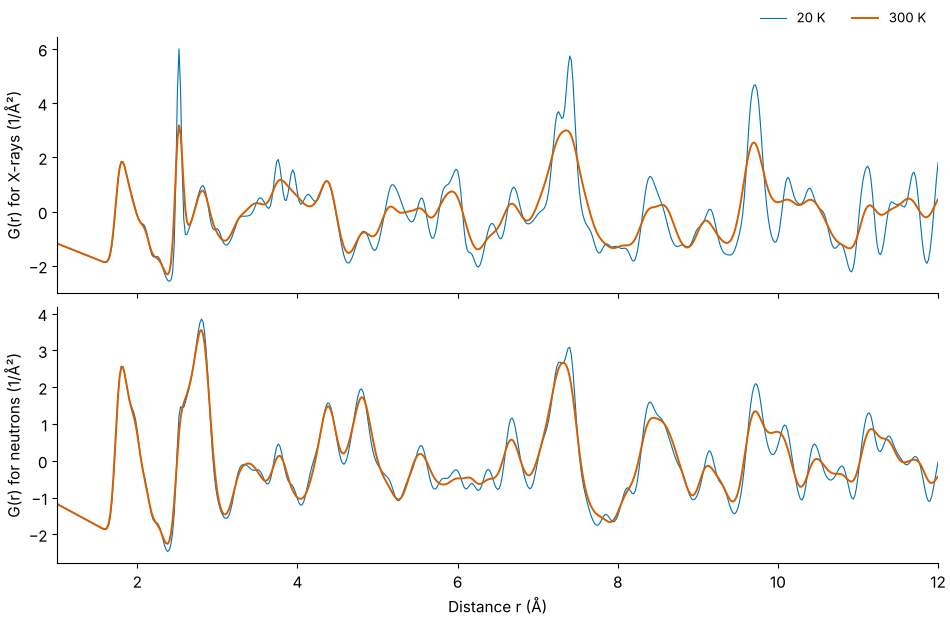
The reduced pair distribution function of F1 at 20 and 300 K, weighted for X-rays and for neutrons. The peaks' widths come from harmonic vibration alone, with no instrument's blur.

#### Kinetic energies and isotopes

An atom's kinetic energy K is half of its share of every mode's energy, and its mean force constant is its mass times its mean square angular frequency. K exceeds the classical 3kT/2 by an amount that, when hot, goes as the force constant over the mass, so among one element's sites the stiffest draws the heavy isotopes most. Modes too soft to count elsewhere are given their classical energy here. For a nominal isotope one unit heavier than the element's mean mass m, whether or not it has one, ln β = (K/kT − 3/2)/(m + 1), to first order in the mass. For the first site below at 300 K that is (60.998/25.852 − 1.5)/(16.00 + 1) = 50.56×10⁻³. Between two phases at equilibrium the difference of their 1000 ln β is the vibrational part of the fractionation, per thousand. In the heaviest elements the nucleus's size matters more.

| Element | Atoms | Nearest neighbour (Å) | K at 20 K (meV) | K at 300 K | K at 600 K | Force constant (N/m) | 1000 ln β at 300 K | At 600 K |
| --- | --- | --- | --- | --- | --- | --- | --- | --- |
| O | 1 | 1.792 | 51.725 | 60.998 | 89.925 | 327 | 50.56 | 14.07 |
| O | 1 | 1.751 | 42.815 | 55.631 | 86.896 | 247 | 38.35 | 10.63 |
| O | 1 | 1.841 | 52.725 | 61.231 | 89.975 | 328 | 51.09 | 14.13 |
| O | 1 | 1.844 | 43.448 | 55.036 | 86.393 | 231 | 36.99 | 10.05 |
| O | 1 | 1.727 | 49.906 | 60.424 | 89.791 | 326 | 49.26 | 13.92 |
| O | 1 | 1.819 | 49.723 | 59.171 | 88.787 | 296 | 46.40 | 12.78 |
| O | 1 | 1.843 | 44.425 | 55.961 | 86.976 | 248 | 39.10 | 10.72 |
| O | 1 | 1.714 | 51.899 | 61.906 | 90.713 | 352 | 52.63 | 14.97 |
| O | 1 | 1.789 | 52.265 | 61.280 | 90.072 | 331 | 51.20 | 14.24 |
| O | 1 | 1.948 | 44.107 | 55.354 | 86.563 | 236 | 37.72 | 10.25 |
| O | 1 | 1.771 | 42.620 | 54.823 | 86.305 | 229 | 36.51 | 9.95 |
| O | 1 | 1.984 | 43.162 | 54.642 | 86.142 | 224 | 36.10 | 9.77 |
| O | 1 | 1.868 | 50.406 | 59.796 | 89.174 | 307 | 47.83 | 13.22 |
| O | 1 | 1.869 | 49.335 | 58.779 | 88.529 | 289 | 45.51 | 12.49 |
| O | 1 | 1.779 | 48.348 | 59.179 | 88.933 | 301 | 46.42 | 12.94 |
| O | 1 | 1.765 | 39.479 | 53.492 | 85.642 | 213 | 33.48 | 9.20 |
| O | 1 | 1.872 | 47.987 | 57.912 | 88.039 | 275 | 43.54 | 11.93 |
| O | 1 | 1.757 | 52.743 | 62.382 | 90.927 | 357 | 53.71 | 15.21 |
| O | 1 | 1.737 | 52.207 | 62.660 | 91.209 | 366 | 54.34 | 15.53 |
| O | 1 | 1.841 | 50.145 | 59.325 | 88.844 | 297 | 46.76 | 12.84 |
| O | 1 | 1.864 | 49.432 | 59.073 | 88.751 | 295 | 46.18 | 12.74 |
| O | 1 | 1.758 | 50.510 | 60.697 | 89.869 | 327 | 49.88 | 14.01 |
| O | 1 | 1.735 | 42.970 | 55.443 | 86.735 | 242 | 37.92 | 10.44 |
| O | 1 | 1.884 | 49.673 | 59.008 | 88.648 | 292 | 46.03 | 12.62 |
| O | 1 | 1.763 | 48.779 | 59.282 | 89.009 | 304 | 46.66 | 13.03 |
| O | 1 | 1.770 | 49.828 | 60.647 | 89.883 | 328 | 49.76 | 14.03 |
| O | 1 | 1.781 | 52.547 | 61.486 | 90.198 | 335 | 51.67 | 14.38 |
| O | 1 | 1.768 | 50.336 | 60.377 | 89.671 | 322 | 49.15 | 13.78 |
| Al | 1 | 1.727 | 45.093 | 57.271 | 87.891 | 463 | 25.56 | 7.14 |
| Al | 1 | 1.846 | 38.938 | 52.414 | 84.927 | 325 | 18.85 | 5.09 |
| Al | 1 | 1.841 | 41.116 | 53.723 | 85.674 | 359 | 20.66 | 5.61 |
| Al | 1 | 1.783 | 41.940 | 54.606 | 86.222 | 384 | 21.88 | 5.99 |
| Al | 1 | 1.791 | 40.455 | 53.733 | 85.727 | 362 | 20.67 | 5.65 |
| Al | 1 | 1.801 | 38.893 | 52.532 | 85.009 | 329 | 19.01 | 5.15 |
| Al | 1 | 1.796 | 42.886 | 54.968 | 86.396 | 391 | 22.38 | 6.11 |
| Al | 1 | 1.872 | 39.026 | 52.268 | 84.824 | 320 | 18.65 | 5.02 |
| Al | 1 | 1.789 | 40.963 | 54.231 | 86.041 | 377 | 21.36 | 5.86 |
| Al | 1 | 1.747 | 45.021 | 57.181 | 87.816 | 458 | 25.44 | 7.09 |
| Al | 1 | 1.757 | 44.684 | 56.830 | 87.610 | 449 | 24.96 | 6.95 |
| Al | 1 | 1.864 | 41.179 | 53.682 | 85.635 | 357 | 20.60 | 5.58 |
| Al | 1 | 1.714 | 46.258 | 58.376 | 88.619 | 498 | 27.09 | 7.65 |
| Al | 1 | 1.806 | 40.072 | 53.385 | 85.512 | 352 | 20.19 | 5.50 |
| Al | 1 | 1.781 | 40.966 | 54.397 | 86.159 | 382 | 21.59 | 5.95 |
| Al | 1 | 1.789 | 41.947 | 54.660 | 86.268 | 387 | 21.96 | 6.02 |
| Sc | 1 | 1.979 | 26.527 | 46.250 | 81.537 | 291 | 6.29 | 1.68 |
| Y | 1 | 2.240 | 15.932 | 41.605 | 79.019 | 209 | 1.22 | 0.31 |
| Hg | 1 | 2.113 | 8.106 | 39.732 | 78.046 | 157 | 0.18 | 0.05 |
| Hg | 1 | 2.084 | 8.164 | 39.770 | 78.067 | 164 | 0.19 | 0.05 |

### Limits

The motion is harmonic, so the peaks are symmetric. These values have no error bar of their own. No separate long-range electric term is added to the phonons, so the splitting of longitudinal from transverse optical modes is missing at Γ and rough near it. Neutrons are strongly absorbed by natural Hg, and that absorption is left out.

## Optical properties of YScAl16Hg2O28 in polymorph F1

Values are for ordering F1-1 (P1) alone. It stands for 100% of this polymorph's weight at 300 K, which includes any orderings that have no DFT of their own.

#### Set-up

The cell has 48 atoms, and these vectors in Å, which fix the axes x, y and z and all fractional coordinates: a₁ = (7.2627, -0.0026, 0.0068); a₂ = (0.9826, 7.3576, 0.0091); a₃ = (0.1626, 1.7368, 9.6022). The ground state is that of r²SCAN+rVV10 in VASP, at 600 eV on a 3×3×2 mesh, with 278 valence electrons.

```
       N       E                     dE             d eps       ncg     rms          rms(c)
DAV:   1    -0.550739897974E+03   -0.55074E+03   -0.10985E+01  5464   0.172E+01    0.605E+00
DAV:   2    -0.550640619862E+03    0.99278E-01   -0.68353E-01  6824   0.530E+00    0.536E+00
DAV:   3    -0.550624547347E+03    0.16073E-01   -0.13827E-01  6816   0.190E+00    0.253E+00
DAV:   4    -0.550623447305E+03    0.11000E-02   -0.34253E-02  6744   0.110E+00    0.810E-01
DAV:   5    -0.550621953306E+03    0.14940E-02   -0.76168E-03  6512   0.466E-01    0.241E-01
DAV:   6    -0.550621989303E+03   -0.35997E-04   -0.10486E-03  6080   0.191E-01    0.164E-01
DAV:   7    -0.550621926783E+03    0.62520E-04   -0.21473E-04  6016   0.103E-01    0.384E-02
DAV:   8    -0.550621922211E+03    0.45722E-05   -0.23894E-05  3472   0.419E-02
   1 F= -.55062192E+03 E0= -.55062192E+03  d E =-.171947E-37
```

Its density was then held while many empty bands were found on other meshes. ε₂ is the sum of the squared dipoles of all the vertical transitions at each energy, integrated by tetrahedra, and ε₁ follows from it by the Kramers–Kronig relation. This treats electrons and holes as independent, so it has no excitons, no local fields and no transitions that need a phonon. These are the optical run's main settings.

```
ENCUT = 600
NBANDS = 292
ISMEAR = -5
SIGMA = 0.03
METAGGA = R2SCAN
LUSE_VDW = True
BPARAM = 11.95
CPARAM = 0.0093
ICHARG = 11
LOPTICS = True
OMEGAMAX = 120
NEDOS = 12001
CSHIFT = 1e-06
```

#### Convergence

On the 3×3×2 mesh VASP's real part begins with the static tensor:

```
  frequency dependent      REAL DIELECTRIC FUNCTION (independent particle, no local field effects) density-density
     E(ev)        X           Y           Z          XY          YZ          ZX
    0.000000    3.198717    3.563643    3.197995   -0.185316   -0.012925   -0.028480
```

On the 4×4×3 mesh VASP's real part begins with the static tensor:

```
  frequency dependent      REAL DIELECTRIC FUNCTION (independent particle, no local field effects) density-density
     E(ev)        X           Y           Z          XY          YZ          ZX
    0.000000    3.198737    3.565784    3.197647   -0.186395   -0.013218   -0.028193
```

| Mesh | Distinct points | Bands | Complete to (eV) | Least direct gap (eV) | ε₁(0) along x | Along y | Along z | Mean |
| --- | --- | --- | --- | --- | --- | --- | --- | --- |
| 3×3×2 | 10 | 304 | 24.4 | 3.521 | 3.199 | 3.564 | 3.198 | 3.320 |
| 4×4×3 | 26 | 304 | 24.36 | 3.390 | 3.199 | 3.566 | 3.198 | 3.321 |

A run is complete up to its top band's lowest level, measured from the valence top. VASP rounds the number of bands up to suit its processors, so two meshes can have unlike numbers. The finer mesh is the one used from here on. As a check, the static limit was also summed directly from the dipoles at the mesh's points, as ε = 1 + (8π e²/V) Σ w r²/ΔE, where r² is the squared dipole as a mean over x, y and z, with e² = 14.400 eV Å, V = 513.02 Å³ and w each point's weight with its spins. That gives 3.320, against 3.321 from VASP. Up to 22 eV, where both runs are complete, this sum is 3.199 on the coarser mesh and 3.199 on the finer. The table shows how this sum and the oscillator strengths build up with the transitions' energy.

| Up to (eV) | ε₁(0) so far | Electrons' worth of strength |
| --- | --- | --- |
| 4 | 1.142 | 0.72 |
| 5 | 1.268 | 1.68 |
| 6 | 1.389 | 3.04 |
| 7 | 1.522 | 5.12 |
| 8 | 1.665 | 8.12 |
| 9 | 1.828 | 12.52 |
| 10 | 1.976 | 17.49 |
| 11 | 2.122 | 23.47 |
| 12 | 2.272 | 30.86 |
| 14 | 2.560 | 48.95 |
| 16 | 2.792 | 68.32 |
| 18 | 2.987 | 89.27 |
| 20 | 3.124 | 107.45 |
| 22 | 3.199 | 119.76 |
| 24 | 3.243 | 128.28 |
| 26 | 3.271 | 134.74 |
| 28 | 3.288 | 139.57 |
| 30 | 3.302 | 143.59 |
| all | 3.320 | 152.84 |

A complete set of bands would give about the cell's 278 electrons, so 125 are missing, all in transitions above 24.36 eV. One electron's strength at the energy ΔE adds (4π e² ħ²/mV)/ΔE² = 2.69 eV²/ΔE² to the static permittivity. So the permittivity here is too low, by at most 125 × 2.69/24.36² = 0.57, and by less as far as those transitions lie higher.

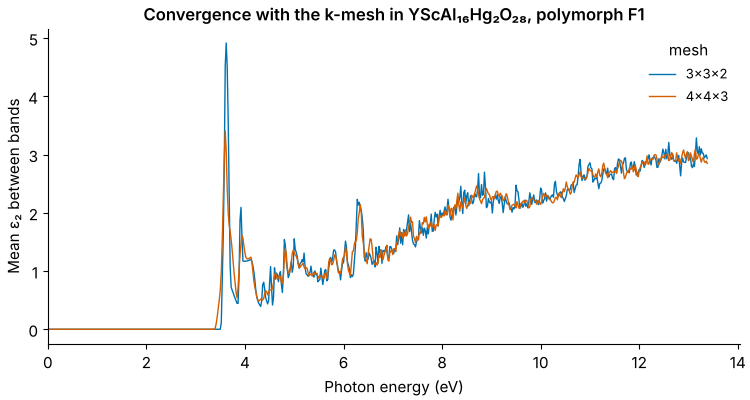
The mean ε₂ of transitions between bands on each k-mesh, as calculated, with no shift and no further smoothing.

#### The gap

The band edges were sought on the finer mesh and in a further run at the held density, at Γ and at the band edges' own points. These are VASP's levels in eV round the gap, where the edges and the least direct gap lie.

```
 k-point     1 :       0.5000    0.0000    0.3333
  band No.  band energies     occupation
    138       4.4747      2.00000
    139       5.1820      2.00000
    140       8.5723      0.00000
    141       9.3078      0.00000
 k-point     3 :       0.5000    0.0000    0.0000
  band No.  band energies     occupation
    138       4.5472      2.00000
    139       5.1089      2.00000
    140       8.5470      0.00000
    141       9.2946      0.00000
```

So r²SCAN+rVV10 has the valence top at (0.5, 0, 0.333) and the conduction bottom at (0.5, 0, 0), and its gap is 8.5470 − 5.1820 = 3.365 eV. The least direct gap is 3.390 eV, at (0.5, 0, 0.333).

A semilocal functional tends to make gaps too narrow, so the levels were calculated again in the hybrid HSE06. A gap needs fewer k-points than a spectrum does. It was run at 500 eV on a 2×2×2 mesh, with the band edges' own points added at no weight where the mesh lacks them. r²SCAN was run first with the same settings and no rVV10, to give the starting orbitals and a gap to compare with.

```
 k-point     6 :       0.5000    0.0000    0.5000
  band No.  band energies     occupation
    138       4.4737      2.00000
    139       5.2224      2.00000
    140       8.6461      0.00000
    141       9.3525      0.00000
 k-point     2 :       0.5000    0.0000    0.0000
  band No.  band energies     occupation
    138       4.5639      2.00000
    139       5.1274      2.00000
    140       8.6133      0.00000
    141       9.3353      0.00000
```

Its gap is 8.6133 − 5.2224 = 3.391 eV, and its least direct gap among these few points 3.424 eV. The hybrid then took these settings and cycles.

```
ENCUT = 500
NBANDS = 152
GGA = PE
LHFCALC = True
HFSCREEN = 0.20787
PRECFOCK = Fast
```

```
       N       E                     dE             d eps       ncg     rms          rms(c)
DAV:   1    -0.423290152724E+03   -0.42329E+03   -0.52094E+00  4392   0.104E+01    0.176E+01
DAV:   2    -0.423324269966E+03   -0.34117E-01   -0.40308E-01  5040   0.319E+00    0.199E+01
DAV:   3    -0.423307786079E+03    0.16484E-01   -0.70688E-02  5344   0.128E+00    0.166E+01
DAV:   4    -0.423303265373E+03    0.45207E-02   -0.15832E-02  5304   0.620E-01    0.127E+01
DAV:   5    -0.423301022891E+03    0.22425E-02   -0.17445E-03  2312   0.286E-01    0.950E+00
DAV:   6    -0.423299761058E+03    0.12618E-02   -0.24656E-03  2728   0.295E-01    0.711E+00
DAV:   7    -0.423299070584E+03    0.69047E-03   -0.77703E-04  1856   0.254E-01    0.532E+00
DAV:   8    -0.423298687723E+03    0.38286E-03   -0.94220E-04  1800   0.259E-01
   1 F= -.42329869E+03 E0= -.42329869E+03  d E =-.251502E-45
```

These are its levels at every point that was run.

```
 k-point     1 :       0.0000    0.0000    0.0000
  band No.  band energies     occupation
    138       3.6860      2.00000
    139       4.4572      2.00000
    140       9.5485      0.00000
    141       9.8063      0.00000
 k-point     2 :       0.5000    0.0000    0.0000
  band No.  band energies     occupation
    138       3.7174      2.00000
    139       4.6432      2.00000
    140       8.8604      0.00000
    141       9.7195      0.00000
 k-point     3 :       0.0000    0.5000    0.0000
  band No.  band energies     occupation
    138       3.7210      2.00000
    139       4.6551      2.00000
    140       9.0602      0.00000
    141       9.7143      0.00000
 k-point     4 :       0.5000    0.5000    0.0000
  band No.  band energies     occupation
    138       3.7161      2.00000
    139       4.6371      2.00000
    140       9.0659      0.00000
    141       9.3519      0.00000
 k-point     5 :       0.0000    0.0000    0.5000
  band No.  band energies     occupation
    138       3.6393      2.00000
    139       4.6456      2.00000
    140       9.5186      0.00000
    141       9.7985      0.00000
 k-point     6 :       0.5000    0.0000    0.5000
  band No.  band energies     occupation
    138       3.6074      2.00000
    139       4.7249      2.00000
    140       8.8958      0.00000
    141       9.7371      0.00000
 k-point     7 :       0.0000    0.5000    0.5000
  band No.  band energies     occupation
    138       3.6678      2.00000
    139       4.6993      2.00000
    140       9.0646      0.00000
    141       9.6974      0.00000
 k-point     8 :       0.5000    0.5000    0.5000
  band No.  band energies     occupation
    138       3.6325      2.00000
    139       4.6594      2.00000
    140       9.0796      0.00000
    141       9.3607      0.00000
 k-point     9 :       0.3333   -0.3333    0.3333
  band No.  band energies     occupation
    138       3.6329      2.00000
    139       4.6970      2.00000
    140       9.0990      0.00000
    141       9.4161      0.00000
 k-point    10 :       0.3333    0.0000    0.0000
  band No.  band energies     occupation
    138       3.7107      2.00000
    139       4.5985      2.00000
    140       9.0106      0.00000
    141       9.7219      0.00000
```

The valence top lies at (0.5, 0, 0.5) and the conduction bottom at (0.5, 0, 0), so the gap is 8.8604 − 4.7249 = 4.136 eV. Among these points the least direct gap is 4.171 eV, at (0.5, 0, 0.5). At the same settings the hybrid thus changes the gap by +0.745 eV. Those settings, with no rVV10, a lower cutoff and fewer points, take the gap from r²SCAN+rVV10's 3.365 to 3.391 eV, which no error bar here covers. Against the gap of the spectrum's own bands, HSE06's lies 4.1355 − 3.3650 = 0.7705 eV higher. Moving all their empty levels up by that puts their least direct gap at 3.390 + 0.771 = 4.16 eV.

For an error bar both were run again on a 2×2×1 mesh. First r²SCAN, then HSE06:

```
 k-point     5 :       0.3333   -0.3333    0.3333
  band No.  band energies     occupation
    138       4.4977      2.00000
    139       5.1891      2.00000
    140       8.7886      0.00000
    141       9.0951      0.00000
 k-point     2 :       0.5000    0.0000    0.0000
  band No.  band energies     occupation
    138       4.5634      2.00000
    139       5.1245      2.00000
    140       8.6130      0.00000
    141       9.3339      0.00000
```

```
 k-point     5 :       0.3333   -0.3333    0.3333
  band No.  band energies     occupation
    138       3.6350      2.00000
    139       4.7004      2.00000
    140       9.0982      0.00000
    141       9.4151      0.00000
 k-point     2 :       0.5000    0.0000    0.0000
  band No.  band energies     occupation
    138       3.7144      2.00000
    139       4.6374      2.00000
    140       8.8609      0.00000
    141       9.7189      0.00000
```

Here the gaps are 8.6130 − 5.1891 = 3.424 eV and 8.8609 − 4.7004 = 4.161 eV, so the hybrid's change is +0.737 eV. HSE06's gaps on the two meshes differ by |4.1355 − 4.1605| = 0.0250 eV.

Heavy atoms' orbitals make up part of the band edges, so r²SCAN was also run with spinors and spin–orbit coupling, self-consistently on a 2×2×2 mesh with the band edges' own points added. Without the coupling it gave edges that are already printed above. These are the edges with it, where each level holds one electron.

```
 k-point     6 :       0.5000    0.0000    0.5000
  band No.  band energies     occupation
    275       4.4730      1.00000
    276       4.4730      1.00000
    277       5.2198      1.00000
    278       5.2198      1.00000
    279       8.6264      0.00000
    280       8.6264      0.00000
    281       9.3391      0.00000
    282       9.3391      0.00000
 k-point     2 :       0.5000    0.0000    0.0000
  band No.  band energies     occupation
    275       4.5648      1.00000
    276       4.5648      1.00000
    277       5.1246      1.00000
    278       5.1246      1.00000
    279       8.5943      0.00000
    280       8.5943      0.00000
    281       9.3223      0.00000
    282       9.3223      0.00000
```

The gap goes from 8.6133 − 5.2224 = 3.391 eV to 8.5943 − 5.2198 = 3.375 eV, a change of -0.016 eV. Added to HSE06's gap, that gives 4.12 eV. The spectrum below leaves the coupling out.

#### Which transitions are allowed

A transition's oscillator strength along an axis is f = ΔE |r|² / (ħ²/2m), with r the dipole between its two states, read from VASP's file WAVEDER. It is added up over degenerate levels, for one spin. ħ²/2m is 3.810 eV Å². Here and below, physical constants are CODATA's. V1 is the highest filled band and C1 the lowest empty one. Here a transition counts as allowed if f reaches 0.05 along some axis, as forbidden if it stays under 0.001, and as weak in between. These are the lowest at the points of the further run, among those from at most the 11 highest filled bands to at most the 7 lowest empty ones, with r²SCAN+rVV10's own energies.

At (0.5, 0, 0.333):

| ΔE (eV) | From | To | r² along x, y, z (Å²) | f along x | f along y | f along z | Kind |
| --- | --- | --- | --- | --- | --- | --- | --- |
| 3.390 | V1 (O p 64% and Hg s 18%) | C1 (Sc d 33%, Hg p 21% and O p 20%) | 0.6273, 0.1558, 0.0166 | 0.5582 | 0.1387 | 0.0148 | allowed |
| 4.098 | V2 (O p 93%) | C1 (Sc d 33%, Hg p 21% and O p 20%) | 0.0505, 0.0156, 0.0033 | 0.0543 | 0.0168 | 0.0035 | allowed |
| 4.126 | V1 (O p 64% and Hg s 18%) | C2 (Hg s 39%, O p 26% and Hg d 11%) | 0.0092, 0.7958, 0.0194 | 0.0100 | 0.8617 | 0.0210 | allowed |
| 4.192 | V3 (O p 93%) | C1 (Sc d 33%, Hg p 21% and O p 20%) | 0.0058, 0.0391, 0.0083 | 0.0064 | 0.0430 | 0.0092 | weak |
| 4.246 | V4 (O p 89%) | C1 (Sc d 33%, Hg p 21% and O p 20%) | 0.0127, 0.0628, 0.0032 | 0.0142 | 0.0700 | 0.0036 | allowed |
| 4.353 | V5 (O p 90%) | C1 (Sc d 33%, Hg p 21% and O p 20%) | 0.0340, 0.0136, 0.0021 | 0.0388 | 0.0155 | 0.0024 | weak |
| 4.458 | V6 (O p 92%) | C1 (Sc d 33%, Hg p 21% and O p 20%) | 0.0125, 0.0819, 0.0081 | 0.0147 | 0.0958 | 0.0095 | allowed |
| 4.576 | V7 (O p 92%) | C1 (Sc d 33%, Hg p 21% and O p 20%) | 0.0573, 0.0023, 0.0043 | 0.0688 | 0.0027 | 0.0051 | allowed |
| 4.630 | V8 (O p 93%) | C1 (Sc d 33%, Hg p 21% and O p 20%) | 0.0183, 0.0309, 0.0036 | 0.0223 | 0.0375 | 0.0043 | weak |
| 4.665 | V9 (O p 92%) | C1 (Sc d 33%, Hg p 21% and O p 20%) | 0.0007, 0.0008, 0.0020 | 0.0008 | 0.0009 | 0.0024 | weak |
| 4.731 | V10 (O p 92%) | C1 (Sc d 33%, Hg p 21% and O p 20%) | 0.0093, 0.0003, 0.0006 | 0.0115 | 0.0003 | 0.0008 | weak |
| 4.763 | V1 (O p 64% and Hg s 18%) | C3 (Sc d 84%) | 0.0073, 0.0002, 0.0020 | 0.0091 | 0.0002 | 0.0025 | weak |

At (0.333, -0.333, 0.333):

| ΔE (eV) | From | To | r² along x, y, z (Å²) | f along x | f along y | f along z | Kind |
| --- | --- | --- | --- | --- | --- | --- | --- |
| 3.570 | V1 (O p 63% and Hg s 18%) | C1 (O p 25%, Sc d 23%, Hg s 23% and Hg d 11%) | 0.3797, 0.5618, 0.0444 | 0.3557 | 0.5264 | 0.0416 | allowed |
| 3.861 | V1 (O p 63% and Hg s 18%) | C2 (O p 23%, Hg s 23%, Sc d 18% and Hg p 16%) | 0.0570, 0.6051, 0.0004 | 0.0578 | 0.6133 | 0.0004 | allowed |
| 4.263 | V2 (O p 93%) | C1 (O p 25%, Sc d 23%, Hg s 23% and Hg d 11%) | 0.0164, 0.0409, 0.0080 | 0.0184 | 0.0457 | 0.0090 | weak |
| 4.371 | V3 (O p 91%) | C1 (O p 25%, Sc d 23%, Hg s 23% and Hg d 11%) | 0.0152, 0.0687, 0.0005 | 0.0175 | 0.0789 | 0.0005 | allowed |
| 4.384 | V4 (O p 92%) | C1 (O p 25%, Sc d 23%, Hg s 23% and Hg d 11%) | 0.0034, 0.0328, 0.0049 | 0.0039 | 0.0377 | 0.0057 | weak |
| 4.546 | V5 (O p 90%) | C1 (O p 25%, Sc d 23%, Hg s 23% and Hg d 11%) | 0.0999, 0.0258, 0.0038 | 0.1192 | 0.0308 | 0.0045 | allowed |
| 4.555 | V2 (O p 93%) | C2 (O p 23%, Hg s 23%, Sc d 18% and Hg p 16%) | 0.0022, 0.0332, 0.0292 | 0.0027 | 0.0397 | 0.0348 | weak |
| 4.604 | V6 (O p 93%) | C1 (O p 25%, Sc d 23%, Hg s 23% and Hg d 11%) | 0.0157, 0.0996, 0.0186 | 0.0189 | 0.1204 | 0.0225 | allowed |
| 4.663 | V3 (O p 91%) | C2 (O p 23%, Hg s 23%, Sc d 18% and Hg p 16%) | 0.0036, 0.0322, 0.0030 | 0.0044 | 0.0394 | 0.0037 | weak |
| 4.675 | V4 (O p 92%) | C2 (O p 23%, Hg s 23%, Sc d 18% and Hg p 16%) | 0.0012, 0.0364, 0.0032 | 0.0015 | 0.0447 | 0.0039 | weak |
| 4.682 | V7 (O p 90%) | C1 (O p 25%, Sc d 23%, Hg s 23% and Hg d 11%) | 0.0180, 0.0466, 0.0062 | 0.0221 | 0.0572 | 0.0077 | allowed |
| 4.759 | V8 (O p 95%) | C1 (O p 25%, Sc d 23%, Hg s 23% and Hg d 11%) | 0.0022, 0.0033, 0.0015 | 0.0027 | 0.0042 | 0.0019 | weak |

At (0.333, 0, 0):

| ΔE (eV) | From | To | r² along x, y, z (Å²) | f along x | f along y | f along z | Kind |
| --- | --- | --- | --- | --- | --- | --- | --- |
| 3.615 | V1 (O p 62%, Hg s 18% and Hg p 10%) | C1 (Sc d 33%, O p 20%, Hg p 19% and Hg s 10%) | 0.5611, 0.1738, 0.0169 | 0.5325 | 0.1649 | 0.0161 | allowed |
| 4.145 | V2 (O p 93%) | C1 (Sc d 33%, O p 20%, Hg p 19% and Hg s 10%) | 0.0170, 0.0034, 0.0106 | 0.0185 | 0.0037 | 0.0115 | weak |
| 4.227 | V1 (O p 62%, Hg s 18% and Hg p 10%) | C2 (Hg s 37%, O p 26% and Hg d 11%) | 0.0103, 0.7053, 0.0294 | 0.0114 | 0.7826 | 0.0326 | allowed |
| 4.263 | V3 (O p 90%) | C1 (Sc d 33%, O p 20%, Hg p 19% and Hg s 10%) | 0.0014, 0.0166, 0.0037 | 0.0016 | 0.0186 | 0.0042 | weak |
| 4.335 | V4 (O p 93%) | C1 (Sc d 33%, O p 20%, Hg p 19% and Hg s 10%) | 0.0214, 0.1133, 0.0114 | 0.0243 | 0.1290 | 0.0130 | allowed |
| 4.479 | V5 (O p 93%) | C1 (Sc d 33%, O p 20%, Hg p 19% and Hg s 10%) | 0.0022, 0.0066, 0.0144 | 0.0026 | 0.0078 | 0.0169 | weak |
| 4.595 | V6 (O p 90%) | C1 (Sc d 33%, O p 20%, Hg p 19% and Hg s 10%) | 0.0483, 0.0343, 0.0185 | 0.0583 | 0.0414 | 0.0224 | allowed |
| 4.665 | V7 (O p 94%) | C1 (Sc d 33%, O p 20%, Hg p 19% and Hg s 10%) | 0.0033, 0.0064, 0.0115 | 0.0040 | 0.0079 | 0.0141 | weak |
| 4.706 | V8 (O p 94%) | C1 (Sc d 33%, O p 20%, Hg p 19% and Hg s 10%) | 0.0086, 0.0016, 0.0376 | 0.0106 | 0.0020 | 0.0464 | weak |
| 4.756 | V2 (O p 93%) | C2 (Hg s 37%, O p 26% and Hg d 11%) | 0.0005, 0.0613, 0.0113 | 0.0006 | 0.0765 | 0.0141 | allowed |
| 4.798 | V9 (O p 92%) | C1 (Sc d 33%, O p 20%, Hg p 19% and Hg s 10%) | 0.0096, 0.0035, 0.0143 | 0.0121 | 0.0044 | 0.0181 | weak |
| 4.819 | V10 (O p 93%) | C1 (Sc d 33%, O p 20%, Hg p 19% and Hg s 10%) | 0.0065, 0.0093, 0.0040 | 0.0082 | 0.0117 | 0.0051 | weak |

At Γ:

| ΔE (eV) | From | To | r² along x, y, z (Å²) | f along x | f along y | f along z | Kind |
| --- | --- | --- | --- | --- | --- | --- | --- |
| 4.197 | V1 (O p 62% and Hg s 16%) | C1 (Hg s 27%, O p 25% and Sc d 25%) | 0.0879, 0.3901, 0.0580 | 0.0968 | 0.4298 | 0.0639 | allowed |
| 4.446 | V1 (O p 62% and Hg s 16%) | C2 (Sc d 30%, O p 20%, Hg s 20% and Hg p 15%) | 0.0009, 0.2246, 0.0001 | 0.0010 | 0.2621 | 0.0001 | allowed |
| 4.624 | V2 (O p 92%) | C1 (Hg s 27%, O p 25% and Sc d 25%) | 0.0022, 0.0064, 0.0078 | 0.0027 | 0.0078 | 0.0095 | weak |
| 4.728 | V3 (O p 90%) | C1 (Hg s 27%, O p 25% and Sc d 25%) | 0.0080, 0.1131, 0.0058 | 0.0099 | 0.1403 | 0.0072 | allowed |
| 4.813 | V4 (O p 94%) | C1 (Hg s 27%, O p 25% and Sc d 25%) | 0.0003, 0.0135, 0.0017 | 0.0004 | 0.0171 | 0.0021 | weak |
| 4.873 | V2 (O p 92%) | C2 (Sc d 30%, O p 20%, Hg s 20% and Hg p 15%) | 0.0028, 0.0133, 0.0026 | 0.0036 | 0.0170 | 0.0033 | weak |
| 4.882 | V5 (O p 93%) | C1 (Hg s 27%, O p 25% and Sc d 25%) | 0.0000, 0.0030, 0.0023 | 0.0000 | 0.0039 | 0.0029 | weak |
| 4.977 | V3 (O p 90%) | C2 (Sc d 30%, O p 20%, Hg s 20% and Hg p 15%) | 0.0018, 0.0213, 0.0035 | 0.0024 | 0.0278 | 0.0046 | weak |
| 4.989 | V1 (O p 62% and Hg s 16%) | C3 (Sc d 62%, O p 18% and Hg p 11%) | 0.0533, 0.0122, 0.0162 | 0.0697 | 0.0160 | 0.0212 | allowed |
| 5.003 | V6 (O p 93%) | C1 (Hg s 27%, O p 25% and Sc d 25%) | 0.0000, 0.0237, 0.0175 | 0.0000 | 0.0312 | 0.0230 | weak |
| 5.016 | V7 (O p 94%) | C1 (Hg s 27%, O p 25% and Sc d 25%) | 0.0129, 0.0116, 0.0030 | 0.0170 | 0.0152 | 0.0039 | weak |
| 5.062 | V4 (O p 94%) | C2 (Sc d 30%, O p 20%, Hg s 20% and Hg p 15%) | 0.0049, 0.0004, 0.0020 | 0.0065 | 0.0006 | 0.0027 | weak |

The lowest transition, at (0.5, 0, 0.333), goes from O p 64% and Hg s 18% to Sc d 33%, Hg p 21% and O p 20%. It is allowed, with f = 0.558 along x.

#### The spectrum

These are rows of VASP's imaginary part, every 0.1 eV and then every 0.5, on the 4×4×3 mesh, from just under the gap, before any shift.

```
  frequency dependent IMAGINARY DIELECTRIC FUNCTION (independent particle, no local field effects) density-density
     E(ev)      X         Y         Z        XY        YZ        ZX
    3.100000    0.000000    0.000000    0.000000    0.000000    0.000000    0.000000
    3.200000    0.000000    0.000000    0.000000    0.000000    0.000000    0.000000
    3.300000    0.000000    0.000000    0.000000    0.000000    0.000000    0.000000
    3.400000    0.053027    0.025622    0.002591   -0.032908    0.007563   -0.010426
    3.500000    1.247572    0.698878    0.076502   -0.812366    0.210202   -0.268253
    3.600000    3.205363    6.743538    0.445211   -3.590225    1.519719   -1.014778
    3.700000    1.438736    3.353616    0.255789   -1.705321    0.782892   -0.516498
    3.800000    0.592168    1.617894    0.167594   -0.775071    0.424476   -0.263477
    3.900000    0.578649    3.080901    0.183734    0.158687    0.457751   -0.168912
    4.000000    0.474621    3.260479    0.199590    0.280874    0.337122   -0.169080
    4.100000    0.378786    3.063031    0.233999    0.206773    0.268068   -0.166754
    4.200000    0.250869    1.672885    0.260026    0.073995    0.110669   -0.015248
    4.300000    0.192216    1.067349    0.231506   -0.085128   -0.076866    0.044840
    4.400000    0.244926    1.349889    0.233984   -0.205124   -0.267753    0.014059
    4.500000    0.607454    1.154016    0.259030   -0.394017   -0.165799   -0.054999
    4.600000    0.687579    1.689904    0.424008   -0.492500   -0.432542   -0.023842
    4.700000    0.628682    1.683256    0.457741   -0.431626   -0.437981   -0.060376
    4.800000    1.445810    1.704278    0.520320   -0.598621   -0.462543    0.008736
    4.900000    0.829107    1.531100    0.536607   -0.497764   -0.487090    0.087397
    5.000000    1.201802    1.653151    1.110219   -0.427724   -0.541284    0.296800
    5.100000    1.010130    1.338790    0.836613   -0.381214   -0.494910   -0.058652
    5.200000    0.999176    1.365832    0.787935   -0.490103   -0.485549   -0.058571
    5.300000    0.936146    1.171388    0.613372   -0.468976   -0.350805   -0.032955
    5.400000    1.084381    1.300450    0.627465   -0.551290   -0.380169    0.025689
    5.500000    0.857163    1.148689    0.615137   -0.431118   -0.403424    0.054918
    5.600000    0.771853    1.134528    0.679887   -0.306952   -0.403247    0.046361
    5.700000    0.958071    1.220749    1.303399   -0.419364   -0.532846    0.123751
    5.800000    0.874365    1.086028    1.585735   -0.291544   -0.438807   -0.021510
    5.900000    0.937359    0.965784    0.955506   -0.267081   -0.189654    0.006924
    6.000000    0.880928    0.933908    1.887202   -0.300133   -0.423451    0.153034
    6.100000    0.896037    0.782980    1.339538   -0.278929   -0.230371    0.049729
    6.200000    0.774555    0.934098    2.298805   -0.259643   -0.502281    0.349092
    6.300000    0.914641    1.009291    3.895341   -0.295141   -0.552031    0.582300
    6.400000    0.905610    0.963601    2.624221   -0.170249   -0.398464    0.360268
    6.500000    0.986953    0.930029    2.042213   -0.166601   -0.314201    0.134596
    6.600000    0.998186    0.995641    1.630162   -0.034918   -0.098695    0.161196
    6.700000    0.952312    0.851309    1.508585   -0.071181   -0.099336    0.028000
    6.800000    1.034558    1.137552    1.374894   -0.035508   -0.043595    0.027447
    6.900000    1.046770    1.108236    1.343444   -0.080952    0.123635    0.031755
    7.000000    1.169989    1.230593    1.286016   -0.128602    0.139394    0.016124
    7.100000    1.447153    1.241229    1.705620   -0.096353    0.163130    0.085040
    7.200000    1.398290    1.471707    1.758274   -0.098628    0.163419    0.128166
    7.300000    1.624842    1.399911    1.852323    0.033186    0.204922    0.088875
    7.400000    1.912395    1.607698    2.181418   -0.126483    0.140811   -0.029897
    7.500000    1.610757    1.447519    1.553198   -0.120708    0.191191    0.024235
    7.600000    1.794033    1.971640    1.944535   -0.035493    0.238183    0.101251
    7.700000    1.725217    1.585412    2.050512    0.020736    0.240397   -0.011601
    7.800000    1.595334    1.661531    2.080029   -0.036344    0.126505   -0.090624
    7.900000    1.702946    1.627331    2.112092   -0.042280    0.215177   -0.098809
    8.000000    1.737627    1.744054    2.277128    0.030841    0.120775   -0.084683
    8.100000    1.876408    1.789564    2.144404   -0.132771    0.096452   -0.008990
    8.200000    1.910283    1.997025    2.403616   -0.052831    0.201774   -0.031668
    8.300000    2.030626    2.185526    2.388109   -0.165138    0.093064   -0.134876
    8.400000    1.919770    2.068810    2.341697    0.134780    0.294275   -0.072385
    8.500000    1.828482    2.037594    2.312272    0.147451    0.124584   -0.110261
    8.600000    2.082798    2.398664    2.531019    0.035977   -0.135842   -0.094123
    8.700000    2.497827    2.568094    2.376621    0.059886   -0.003600   -0.049967
    8.800000    1.851554    2.203363    2.361533    0.054523    0.050763   -0.002748
    8.900000    2.248995    2.509571    2.469143   -0.031305    0.045451    0.001638
    9.000000    1.943423    2.338998    2.360877    0.087974    0.033424   -0.026824
    9.100000    2.066544    2.262862    2.748526    0.106493    0.065412    0.046497
    9.200000    2.087502    2.249345    2.549038    0.059369   -0.043564    0.040444
    9.300000    2.186163    2.160400    2.676315    0.144895   -0.057305   -0.032978
    9.400000    1.690242    2.230140    2.266686    0.012173   -0.199694   -0.070928
    9.500000    1.647768    2.119304    2.397204   -0.083474   -0.259851    0.114630
    9.600000    1.903152    2.068795    2.553052    0.064458   -0.216477    0.028227
    9.700000    1.978935    2.040619    2.641143    0.164987   -0.190624   -0.040575
    9.800000    1.893505    2.034601    2.760086    0.148331   -0.065786   -0.025665
    9.900000    1.859959    2.185639    2.650762    0.127986   -0.111048   -0.106533
   10.000000    1.894123    1.999265    2.514366    0.107973   -0.063625   -0.079600
   10.100000    2.050339    2.087232    2.634273    0.035219    0.044472   -0.095318
   10.200000    2.142794    1.931246    2.603256    0.008829    0.100864    0.046467
   10.300000    2.085898    2.050755    2.621078    0.077744   -0.040287    0.045957
   10.400000    2.133364    2.081386    2.639325    0.103321    0.092228   -0.123903
   10.500000    2.381392    2.210707    2.603202   -0.101734    0.043019   -0.036837
   10.600000    2.276153    2.108396    2.565799    0.006598   -0.008851   -0.036558
   10.700000    2.549796    2.494239    2.752833   -0.060327    0.156631   -0.100699
   10.800000    2.669672    2.696001    2.778494    0.065623    0.116096    0.021881
   10.900000    2.596708    2.673422    2.510028    0.101314    0.045287   -0.048484
   11.000000    2.798131    2.845498    2.516479    0.111281   -0.025283   -0.067063
   11.100000    2.723248    2.743563    2.389580    0.133207   -0.095827   -0.034552
   11.200000    2.728672    2.735160    2.392950    0.084855   -0.060438    0.005562
   11.300000    2.817114    3.023327    2.445573    0.071509   -0.151088   -0.140249
   11.400000    2.912468    2.838604    2.369526    0.121769   -0.107694   -0.087579
   11.500000    2.806470    2.920212    2.286534    0.140254   -0.105376   -0.181839
   11.600000    3.223799    3.175247    2.359005    0.202218    0.020779   -0.148941
   11.700000    2.733385    2.792396    2.201569    0.109322   -0.053305   -0.066943
   11.800000    2.999501    3.062215    2.336821    0.036834   -0.077526   -0.203267
   11.900000    2.953269    2.939861    2.254664    0.102424   -0.118623   -0.065306
   12.000000    2.966953    2.873406    2.311154    0.013228   -0.001123   -0.027939
   12.100000    3.140774    3.165488    2.337207    0.121749   -0.070086    0.041002
   12.200000    3.087805    3.190338    2.335869    0.123850    0.068591   -0.019567
   12.300000    3.249749    3.291153    2.430832    0.191079    0.043323   -0.047785
   12.400000    3.096143    3.084795    2.276077    0.130493    0.099918   -0.082341
   12.500000    3.221935    3.240784    2.368957    0.051921    0.162587    0.030180
   12.600000    3.170243    3.108238    2.308727   -0.072646    0.007250    0.011552
   12.700000    3.045129    3.266755    2.331028    0.041372    0.036422    0.053094
   12.800000    3.098753    3.205425    2.301291    0.081055    0.170557   -0.005693
   12.900000    3.372778    3.465407    2.476865    0.032694    0.055850    0.079788
   13.000000    3.082491    3.282775    2.224419   -0.003407    0.099328    0.112520
   13.100000    3.029760    3.231033    2.277859   -0.080029    0.120870    0.055035
   13.200000    3.317962    3.305693    2.358013   -0.026718    0.112250    0.062725
   13.300000    3.115560    3.237540    2.442247   -0.039885    0.128883    0.024424
   13.500000    3.164907    3.144553    2.471829   -0.092451    0.107636    0.048955
   14.000000    2.783904    2.758109    2.801879   -0.148955    0.111245   -0.108123
   14.500000    2.625580    2.589489    2.611267   -0.102773    0.010937    0.021208
   15.000000    2.587235    2.492613    2.793214    0.070749    0.055087   -0.026994
   15.500000    2.797409    2.781933    2.958224    0.027905   -0.003623   -0.011374
   16.000000    2.894991    2.906804    2.892237    0.028009    0.020399   -0.032908
   16.500000    2.648597    2.701823    2.820150   -0.046832   -0.082524    0.139604
   17.000000    2.581065    2.500792    2.711986   -0.010882   -0.033382    0.027095
   17.500000    2.571925    2.351758    2.495870    0.016965   -0.075307    0.014954
   18.000000    2.413673    2.414313    2.422615    0.041992   -0.056535   -0.025298
   18.500000    2.166229    2.158772    2.182729    0.024245   -0.069533    0.008961
   19.000000    1.984000    2.033382    2.163689    0.084074   -0.006068   -0.034275
   19.500000    1.827366    1.868765    1.954538    0.071363    0.049922   -0.008395
   20.000000    1.840308    1.563760    1.628287   -0.030305    0.040364    0.077538
   20.500000    1.555015    1.445221    1.386030    0.042203    0.070648   -0.015583
   21.000000    1.334874    1.266245    1.194336    0.047202   -0.000162   -0.021340
   21.500000    1.112434    1.063693    1.028464    0.034604   -0.018321    0.017663
   22.000000    0.927633    0.912558    0.905945    0.028604   -0.017211    0.010887
   22.500000    0.962093    0.858350    0.867039    0.008720   -0.031283   -0.037282
   23.000000    0.781312    0.755960    0.739081   -0.002890   -0.011263    0.015005
   23.500000    0.683767    0.697200    0.681909    0.008430    0.003831    0.023274
   24.000000    0.715158    0.679000    0.699370   -0.004080    0.026625    0.017196
```

Every transition under 30 eV was moved up by the 0.771 eV that brings the gap to HSE06's, with its dipole kept, and ε₁ was found again. That takes the mean static permittivity from 3.32 to 3.14, with principal values from 2.97 to 3.41.

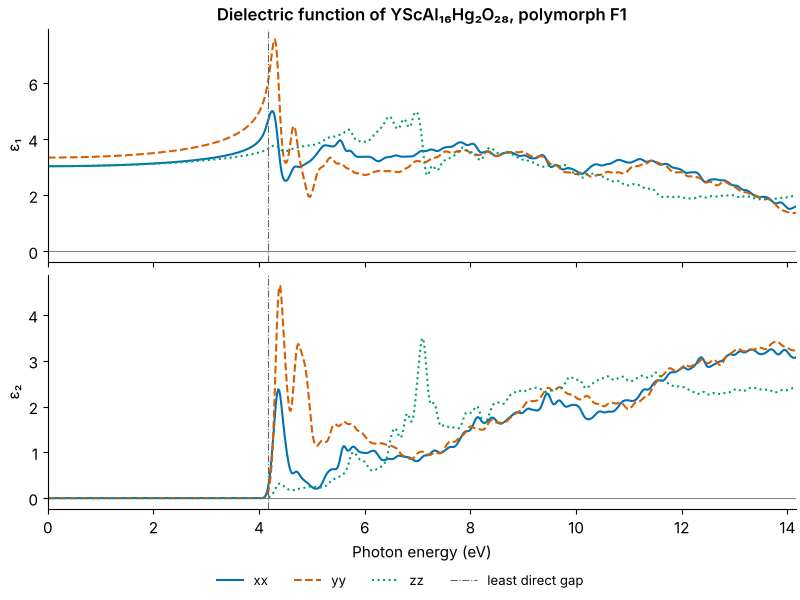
The real (top) and imaginary (bottom) diagonal parts of the dielectric tensor from independent transitions in r²SCAN+rVV10, moved up by 0.77 eV to HSE06's gap, smoothed by 0.05 eV.

The table gives the tensor that results, in the axes above, each value as a mean over 0.02 eV. The complex index is n + ik = √ε, the absorption coefficient is α = 4πk/λ, and the reflectance face on is |(√ε − 1)/(√ε + 1)|². In the table n, k and α are those of the mean of the tensor's diagonal, and R is the mean over its three principal polarisations.

| Energy (eV) | ε₁ xx | ε₁ yy | ε₁ zz | ε₁ xy | ε₁ xz | ε₁ yz | ε₂ xx | ε₂ yy | ε₂ zz | ε₂ xy | ε₂ xz | ε₂ yz | n | k | α (1/µm) | R (%) |
| --- | --- | --- | --- | --- | --- | --- | --- | --- | --- | --- | --- | --- | --- | --- | --- | --- |
| 0.0 | 3.04 | 3.35 | 3.04 | -0.16 | -0.02 | -0.01 | 0.00 | 0.00 | 0.00 | 0.00 | 0.00 | 0.00 | 1.773 | 0.000 | 0.00 | 7.8 |
| 0.5 | 3.04 | 3.36 | 3.05 | -0.16 | -0.02 | -0.01 | 0.00 | 0.00 | 0.00 | 0.00 | 0.00 | 0.00 | 1.775 | 0.000 | 0.00 | 7.8 |
| 1.0 | 3.06 | 3.38 | 3.06 | -0.16 | -0.02 | -0.01 | 0.00 | 0.00 | 0.00 | 0.00 | 0.00 | 0.00 | 1.781 | 0.000 | 0.00 | 7.9 |
| 1.5 | 3.09 | 3.43 | 3.09 | -0.17 | -0.03 | -0.01 | 0.00 | 0.00 | 0.00 | 0.00 | 0.00 | 0.00 | 1.790 | 0.000 | 0.00 | 8.0 |
| 2.0 | 3.14 | 3.51 | 3.13 | -0.19 | -0.03 | -0.01 | 0.00 | 0.00 | 0.00 | 0.00 | 0.00 | 0.00 | 1.805 | 0.000 | 0.00 | 8.2 |
| 2.5 | 3.20 | 3.62 | 3.18 | -0.22 | -0.04 | -0.01 | 0.00 | 0.00 | 0.00 | 0.00 | 0.00 | 0.00 | 1.826 | 0.000 | 0.00 | 8.5 |
| 3.0 | 3.31 | 3.80 | 3.25 | -0.26 | -0.05 | 0.00 | 0.00 | 0.00 | 0.00 | 0.00 | 0.00 | 0.00 | 1.858 | 0.000 | 0.00 | 9.0 |
| 3.2 | 3.36 | 3.90 | 3.29 | -0.29 | -0.05 | 0.01 | 0.00 | 0.00 | 0.00 | 0.00 | 0.00 | 0.00 | 1.876 | 0.000 | 0.00 | 9.2 |
| 3.3 | 3.39 | 3.96 | 3.31 | -0.31 | -0.06 | 0.02 | 0.00 | 0.00 | 0.00 | 0.00 | 0.00 | 0.00 | 1.886 | 0.000 | 0.00 | 9.4 |
| 3.4 | 3.43 | 4.04 | 3.33 | -0.33 | -0.07 | 0.02 | 0.00 | 0.00 | 0.00 | 0.00 | 0.00 | 0.00 | 1.897 | 0.000 | 0.00 | 9.6 |
| 3.5 | 3.48 | 4.12 | 3.36 | -0.35 | -0.07 | 0.03 | 0.00 | 0.00 | 0.00 | 0.00 | 0.00 | 0.00 | 1.911 | 0.000 | 0.00 | 9.7 |
| 3.6 | 3.53 | 4.22 | 3.38 | -0.38 | -0.08 | 0.04 | 0.00 | 0.00 | 0.00 | 0.00 | 0.00 | 0.00 | 1.926 | 0.000 | 0.00 | 10.0 |
| 3.7 | 3.59 | 4.33 | 3.41 | -0.43 | -0.09 | 0.05 | 0.00 | 0.00 | 0.00 | 0.00 | 0.00 | 0.00 | 1.944 | 0.000 | 0.00 | 10.2 |
| 3.8 | 3.67 | 4.48 | 3.44 | -0.48 | -0.11 | 0.07 | 0.00 | 0.00 | 0.00 | 0.00 | 0.00 | 0.00 | 1.966 | 0.000 | 0.00 | 10.5 |
| 3.9 | 3.78 | 4.68 | 3.48 | -0.56 | -0.13 | 0.10 | 0.00 | 0.00 | 0.00 | 0.00 | 0.00 | 0.00 | 1.995 | 0.000 | 0.00 | 10.9 |
| 4.0 | 3.93 | 4.95 | 3.53 | -0.67 | -0.17 | 0.14 | 0.00 | 0.00 | 0.00 | 0.00 | 0.00 | 0.00 | 2.034 | 0.000 | 0.00 | 11.5 |
| 4.1 | 4.21 | 5.39 | 3.59 | -0.89 | -0.24 | 0.22 | 0.00 | 0.00 | 0.00 | 0.00 | 0.00 | 0.00 | 2.096 | 0.000 | 0.00 | 12.3 |
| 4.2 | 4.96 | 6.34 | 3.69 | -1.48 | -0.42 | 0.43 | 0.33 | 0.16 | 0.02 | -0.21 | -0.07 | 0.05 | 2.236 | 0.038 | 1.62 | 14.0 |
| 4.3 | 5.15 | 8.48 | 3.85 | -2.13 | -0.59 | 0.84 | 1.80 | 1.77 | 0.16 | -1.40 | -0.45 | 0.47 | 2.427 | 0.256 | 11.17 | 16.6 |
| 4.4 | 2.67 | 3.77 | 3.58 | 0.59 | 0.17 | -0.27 | 2.43 | 5.48 | 0.34 | -2.83 | -0.78 | 1.17 | 1.957 | 0.702 | 31.32 | 17.1 |
| 4.5 | 2.45 | 2.97 | 3.57 | 1.13 | 0.31 | -0.49 | 1.19 | 2.95 | 0.24 | -1.46 | -0.45 | 0.70 | 1.779 | 0.410 | 18.70 | 13.5 |
| 4.6 | 2.78 | 3.94 | 3.63 | 1.27 | 0.29 | -0.47 | 0.44 | 1.19 | 0.15 | -0.56 | -0.21 | 0.34 | 1.864 | 0.158 | 7.38 | 10.2 |
| 4.7 | 3.09 | 4.44 | 3.71 | 0.84 | 0.21 | -0.48 | 0.69 | 3.71 | 0.21 | 0.39 | -0.19 | 0.44 | 1.974 | 0.389 | 18.55 | 12.7 |
| 4.8 | 3.03 | 2.93 | 3.74 | 0.20 | 0.22 | -0.58 | 0.41 | 3.06 | 0.20 | 0.24 | -0.16 | 0.30 | 1.828 | 0.334 | 16.27 | 11.3 |
| 4.9 | 3.14 | 2.07 | 3.77 | -0.05 | 0.29 | -0.66 | 0.38 | 2.98 | 0.25 | 0.18 | -0.16 | 0.25 | 1.764 | 0.342 | 16.96 | 11.5 |
| 5.0 | 3.28 | 1.97 | 3.78 | -0.22 | 0.28 | -0.73 | 0.24 | 1.31 | 0.27 | 0.02 | 0.03 | 0.06 | 1.744 | 0.173 | 8.76 | 8.5 |
| 5.1 | 3.49 | 2.82 | 3.83 | -0.26 | 0.16 | -0.70 | 0.19 | 1.14 | 0.23 | -0.10 | 0.04 | -0.13 | 1.845 | 0.141 | 7.27 | 9.1 |
| 5.2 | 3.77 | 2.96 | 3.92 | -0.33 | 0.10 | -0.55 | 0.30 | 1.42 | 0.24 | -0.27 | 0.01 | -0.30 | 1.892 | 0.173 | 9.14 | 9.9 |
| 5.3 | 3.73 | 3.28 | 4.06 | -0.23 | 0.14 | -0.60 | 0.59 | 1.14 | 0.29 | -0.38 | -0.05 | -0.19 | 1.929 | 0.175 | 9.40 | 10.3 |
| 5.4 | 3.69 | 3.23 | 4.07 | -0.13 | 0.14 | -0.49 | 0.68 | 1.73 | 0.43 | -0.49 | -0.04 | -0.44 | 1.930 | 0.245 | 13.42 | 10.9 |
| 5.5 | 3.85 | 3.00 | 4.12 | -0.10 | 0.19 | -0.37 | 0.58 | 1.52 | 0.46 | -0.39 | -0.06 | -0.39 | 1.925 | 0.222 | 12.36 | 10.7 |
| 5.6 | 3.58 | 3.05 | 4.19 | -0.05 | 0.24 | -0.37 | 1.56 | 1.89 | 0.56 | -0.69 | 0.06 | -0.52 | 1.931 | 0.347 | 19.68 | 11.7 |
| 5.7 | 3.72 | 3.02 | 4.51 | 0.07 | 0.29 | -0.28 | 0.94 | 1.57 | 0.74 | -0.46 | 0.19 | -0.48 | 1.956 | 0.276 | 15.97 | 11.4 |
| 5.8 | 3.42 | 2.79 | 3.99 | 0.05 | -0.09 | -0.18 | 1.16 | 1.58 | 1.06 | -0.40 | 0.20 | -0.51 | 1.875 | 0.337 | 19.84 | 10.7 |
| 5.9 | 3.38 | 2.88 | 3.94 | -0.02 | -0.01 | -0.16 | 0.97 | 1.45 | 0.81 | -0.43 | -0.07 | -0.56 | 1.866 | 0.289 | 17.28 | 10.3 |
| 6.0 | 3.37 | 2.74 | 3.92 | 0.02 | 0.12 | 0.02 | 0.97 | 1.31 | 0.86 | -0.51 | 0.00 | -0.46 | 1.850 | 0.283 | 17.21 | 10.1 |
| 6.1 | 3.42 | 2.77 | 3.98 | 0.09 | 0.14 | 0.01 | 1.03 | 1.22 | 0.58 | -0.52 | -0.01 | -0.37 | 1.858 | 0.254 | 15.68 | 10.1 |
| 6.2 | 3.26 | 2.83 | 4.21 | 0.23 | 0.14 | -0.02 | 1.06 | 1.18 | 0.61 | -0.50 | 0.02 | -0.36 | 1.871 | 0.254 | 15.94 | 10.3 |
| 6.3 | 3.23 | 2.90 | 4.39 | 0.30 | 0.12 | -0.01 | 0.83 | 1.24 | 0.70 | -0.41 | 0.06 | -0.41 | 1.889 | 0.244 | 15.60 | 10.4 |
| 6.4 | 3.38 | 2.85 | 4.65 | 0.22 | 0.11 | 0.06 | 0.88 | 1.23 | 0.78 | -0.37 | 0.03 | -0.33 | 1.921 | 0.250 | 16.24 | 10.8 |
| 6.5 | 3.31 | 2.81 | 4.81 | 0.31 | 0.06 | 0.06 | 0.86 | 1.24 | 1.52 | -0.34 | 0.12 | -0.58 | 1.934 | 0.311 | 20.48 | 11.2 |
| 6.6 | 3.46 | 2.85 | 4.35 | 0.26 | 0.11 | 0.23 | 0.94 | 1.17 | 1.69 | -0.28 | -0.02 | -0.46 | 1.913 | 0.331 | 22.17 | 11.1 |
| 6.7 | 3.37 | 2.85 | 4.71 | 0.24 | 0.22 | 0.12 | 0.90 | 0.89 | 1.09 | -0.24 | 0.05 | -0.15 | 1.925 | 0.250 | 16.95 | 10.6 |
| 6.8 | 3.42 | 2.99 | 4.64 | 0.23 | 0.16 | 0.13 | 0.88 | 0.90 | 2.20 | -0.31 | 0.15 | -0.48 | 1.949 | 0.341 | 23.53 | 11.5 |
| 6.9 | 3.36 | 3.15 | 4.70 | 0.27 | 0.32 | 0.08 | 0.86 | 0.83 | 1.15 | -0.26 | 0.07 | -0.17 | 1.948 | 0.243 | 17.01 | 10.9 |
| 7.0 | 3.49 | 3.24 | 4.98 | 0.27 | 0.29 | 0.12 | 0.82 | 1.04 | 2.60 | -0.26 | 0.40 | -0.44 | 2.010 | 0.370 | 26.22 | 12.5 |
| 7.1 | 3.64 | 3.22 | 3.76 | 0.31 | 0.04 | 0.27 | 0.95 | 1.05 | 4.21 | -0.34 | 0.79 | -0.80 | 1.955 | 0.529 | 38.09 | 14.1 |
| 7.2 | 3.63 | 3.21 | 2.46 | 0.36 | -0.39 | 0.63 | 0.89 | 0.92 | 2.04 | -0.16 | 0.19 | -0.29 | 1.797 | 0.357 | 26.08 | 10.7 |
| 7.3 | 3.67 | 3.38 | 3.31 | 0.34 | -0.07 | 0.50 | 1.08 | 1.04 | 2.36 | -0.16 | 0.25 | -0.26 | 1.900 | 0.392 | 29.03 | 11.7 |
| 7.4 | 3.57 | 3.38 | 2.89 | 0.29 | -0.27 | 0.52 | 0.96 | 0.94 | 1.46 | -0.06 | 0.10 | -0.05 | 1.837 | 0.304 | 22.80 | 9.9 |
| 7.5 | 3.73 | 3.59 | 3.32 | 0.26 | -0.18 | 0.44 | 1.02 | 1.07 | 1.69 | -0.08 | 0.07 | -0.09 | 1.911 | 0.329 | 25.03 | 11.1 |
| 7.6 | 3.77 | 3.59 | 3.39 | 0.22 | -0.11 | 0.54 | 1.12 | 1.25 | 1.52 | -0.08 | 0.01 | 0.03 | 1.923 | 0.337 | 25.96 | 11.2 |
| 7.7 | 3.81 | 3.53 | 3.55 | 0.20 | -0.11 | 0.41 | 1.04 | 1.15 | 1.53 | -0.06 | -0.01 | 0.16 | 1.932 | 0.320 | 25.00 | 11.2 |
| 7.8 | 3.90 | 3.56 | 3.60 | 0.23 | -0.05 | 0.35 | 1.28 | 1.44 | 1.43 | -0.16 | 0.05 | 0.18 | 1.952 | 0.355 | 28.03 | 11.7 |
| 7.9 | 3.79 | 3.65 | 3.74 | 0.25 | -0.11 | 0.26 | 1.56 | 1.43 | 2.00 | -0.05 | 0.09 | 0.12 | 1.976 | 0.421 | 33.74 | 12.5 |
| 8.0 | 3.84 | 3.51 | 3.52 | 0.26 | -0.16 | 0.32 | 1.43 | 1.65 | 1.83 | -0.10 | 0.07 | 0.25 | 1.949 | 0.420 | 34.05 | 12.2 |
| 8.1 | 3.85 | 3.47 | 3.62 | 0.22 | -0.23 | 0.20 | 1.79 | 1.52 | 2.05 | 0.04 | 0.07 | 0.23 | 1.963 | 0.455 | 37.33 | 12.6 |
| 8.2 | 3.44 | 3.44 | 3.05 | 0.16 | -0.11 | 0.16 | 1.61 | 1.46 | 1.66 | -0.05 | -0.10 | 0.21 | 1.867 | 0.422 | 35.10 | 11.1 |
| 8.3 | 3.59 | 3.62 | 3.63 | 0.25 | -0.06 | 0.12 | 1.63 | 1.49 | 1.67 | -0.08 | 0.02 | 0.18 | 1.945 | 0.411 | 34.56 | 12.0 |
| 8.4 | 3.53 | 3.45 | 3.75 | 0.25 | -0.14 | 0.10 | 1.81 | 1.75 | 2.03 | -0.01 | 0.09 | 0.19 | 1.951 | 0.478 | 40.68 | 12.7 |
| 8.5 | 3.36 | 3.43 | 3.56 | 0.17 | -0.21 | 0.06 | 1.66 | 1.58 | 2.06 | -0.01 | -0.06 | 0.24 | 1.914 | 0.462 | 39.77 | 12.0 |
| 8.6 | 3.50 | 3.40 | 3.45 | 0.18 | -0.15 | 0.10 | 1.64 | 1.67 | 2.01 | -0.05 | -0.09 | 0.21 | 1.915 | 0.464 | 40.43 | 12.1 |
| 8.7 | 3.56 | 3.61 | 3.63 | 0.22 | -0.09 | 0.02 | 1.72 | 1.71 | 2.16 | -0.03 | -0.09 | 0.28 | 1.956 | 0.476 | 42.01 | 12.8 |
| 8.8 | 3.54 | 3.55 | 3.43 | 0.12 | -0.02 | -0.06 | 1.81 | 1.78 | 2.28 | 0.01 | -0.08 | 0.11 | 1.940 | 0.504 | 44.99 | 12.8 |
| 8.9 | 3.37 | 3.51 | 3.38 | 0.21 | -0.11 | 0.05 | 1.93 | 1.96 | 2.46 | -0.16 | 0.00 | 0.00 | 1.930 | 0.548 | 49.48 | 13.2 |
| 9.0 | 3.45 | 3.64 | 3.29 | 0.23 | -0.07 | -0.02 | 1.79 | 1.90 | 2.20 | -0.05 | -0.03 | 0.19 | 1.928 | 0.510 | 46.49 | 12.7 |
| 9.1 | 3.28 | 3.36 | 3.13 | 0.38 | -0.04 | 0.03 | 2.04 | 2.15 | 2.52 | -0.10 | -0.11 | 0.15 | 1.898 | 0.590 | 54.39 | 13.3 |
| 9.2 | 3.35 | 3.40 | 3.24 | 0.32 | -0.02 | -0.11 | 1.92 | 2.09 | 2.40 | 0.16 | -0.04 | 0.24 | 1.909 | 0.560 | 52.20 | 13.0 |
| 9.3 | 3.41 | 3.41 | 3.09 | 0.17 | -0.09 | -0.17 | 1.87 | 2.17 | 2.41 | 0.14 | -0.11 | 0.05 | 1.903 | 0.565 | 53.26 | 13.0 |
| 9.4 | 3.49 | 3.34 | 2.95 | 0.13 | 0.04 | -0.07 | 2.20 | 2.32 | 2.27 | 0.11 | -0.13 | -0.04 | 1.902 | 0.595 | 56.70 | 13.3 |
| 9.5 | 2.88 | 3.06 | 3.05 | 0.12 | 0.03 | 0.01 | 2.29 | 2.46 | 2.37 | 0.04 | -0.07 | 0.05 | 1.846 | 0.643 | 61.89 | 13.3 |
| 9.6 | 3.17 | 3.15 | 3.04 | 0.11 | 0.04 | -0.07 | 2.01 | 2.36 | 2.34 | 0.01 | 0.03 | 0.06 | 1.865 | 0.600 | 58.36 | 12.9 |
| 9.7 | 2.93 | 2.92 | 2.99 | 0.23 | -0.04 | -0.08 | 2.19 | 2.45 | 2.40 | 0.06 | -0.05 | 0.05 | 1.833 | 0.640 | 62.95 | 13.1 |
| 9.8 | 2.96 | 2.80 | 3.13 | 0.13 | 0.04 | -0.06 | 1.94 | 2.31 | 2.58 | 0.05 | -0.02 | 0.06 | 1.831 | 0.622 | 61.76 | 12.8 |
| 9.9 | 2.93 | 2.81 | 2.83 | 0.12 | -0.02 | -0.18 | 2.05 | 2.28 | 2.69 | 0.12 | 0.04 | 0.08 | 1.810 | 0.647 | 64.89 | 12.9 |
| 10.0 | 2.83 | 2.71 | 2.78 | 0.10 | -0.09 | -0.20 | 2.04 | 2.20 | 2.51 | 0.06 | -0.02 | -0.07 | 1.781 | 0.631 | 64.00 | 12.4 |
| 10.1 | 2.66 | 2.82 | 2.56 | 0.05 | -0.03 | -0.19 | 1.91 | 2.14 | 2.70 | 0.07 | -0.06 | -0.09 | 1.758 | 0.640 | 65.55 | 12.3 |
| 10.2 | 2.91 | 2.78 | 2.79 | 0.07 | 0.06 | -0.13 | 1.73 | 2.30 | 2.39 | 0.01 | -0.03 | -0.25 | 1.784 | 0.599 | 61.90 | 12.0 |
| 10.3 | 3.05 | 2.61 | 2.78 | 0.22 | -0.06 | 0.04 | 1.76 | 2.15 | 2.58 | 0.00 | 0.14 | -0.16 | 1.784 | 0.606 | 63.31 | 12.2 |
| 10.4 | 3.12 | 2.74 | 2.76 | 0.23 | -0.12 | 0.09 | 1.86 | 2.09 | 2.61 | 0.09 | 0.00 | -0.20 | 1.801 | 0.607 | 63.95 | 12.4 |
| 10.5 | 3.00 | 2.72 | 2.63 | 0.15 | -0.09 | 0.13 | 1.88 | 2.02 | 2.65 | 0.22 | -0.06 | -0.17 | 1.777 | 0.614 | 65.32 | 12.2 |
| 10.6 | 3.12 | 2.87 | 2.54 | 0.03 | -0.11 | 0.10 | 1.94 | 2.07 | 2.74 | 0.11 | -0.07 | -0.04 | 1.799 | 0.626 | 67.23 | 12.7 |
| 10.7 | 3.19 | 2.78 | 2.49 | 0.02 | -0.04 | 0.13 | 1.86 | 2.07 | 2.53 | 0.11 | -0.14 | -0.13 | 1.785 | 0.603 | 65.43 | 12.3 |
| 10.8 | 3.32 | 2.88 | 2.58 | -0.01 | -0.01 | 0.19 | 1.99 | 2.07 | 2.65 | 0.08 | -0.06 | -0.03 | 1.818 | 0.615 | 67.32 | 12.8 |
| 10.9 | 3.23 | 2.73 | 2.41 | -0.01 | 0.06 | 0.15 | 2.16 | 2.07 | 2.67 | -0.03 | -0.10 | 0.04 | 1.790 | 0.643 | 71.02 | 12.8 |
| 11.0 | 3.16 | 2.90 | 2.33 | 0.12 | 0.04 | 0.00 | 2.17 | 1.88 | 2.49 | 0.05 | 0.13 | 0.01 | 1.781 | 0.612 | 68.27 | 12.3 |
| 11.1 | 3.23 | 3.05 | 2.38 | 0.08 | -0.13 | 0.13 | 2.09 | 2.09 | 2.56 | 0.10 | -0.02 | 0.01 | 1.809 | 0.621 | 69.83 | 12.8 |
| 11.2 | 3.36 | 3.06 | 2.39 | -0.08 | -0.01 | 0.06 | 2.19 | 2.06 | 2.65 | 0.04 | -0.09 | 0.09 | 1.825 | 0.630 | 71.47 | 13.1 |
| 11.3 | 3.16 | 3.09 | 2.24 | 0.11 | -0.02 | 0.04 | 2.47 | 2.28 | 2.73 | -0.05 | -0.04 | 0.01 | 1.817 | 0.686 | 78.55 | 13.8 |
| 11.4 | 3.29 | 3.31 | 2.28 | 0.05 | -0.06 | 0.13 | 2.35 | 2.25 | 2.58 | -0.06 | -0.08 | 0.07 | 1.839 | 0.651 | 75.21 | 13.5 |
| 11.5 | 3.18 | 3.17 | 2.15 | 0.18 | 0.04 | 0.03 | 2.58 | 2.52 | 2.81 | -0.02 | -0.08 | 0.17 | 1.831 | 0.720 | 83.95 | 14.4 |
| 11.6 | 3.05 | 3.11 | 1.90 | 0.16 | -0.06 | -0.04 | 2.53 | 2.67 | 2.62 | 0.03 | -0.04 | 0.14 | 1.794 | 0.727 | 85.51 | 14.2 |
| 11.7 | 3.16 | 3.11 | 1.96 | 0.18 | -0.05 | -0.15 | 2.56 | 2.70 | 2.53 | 0.11 | -0.04 | -0.02 | 1.806 | 0.719 | 85.23 | 14.1 |
| 11.8 | 2.98 | 2.84 | 1.92 | 0.10 | 0.00 | -0.10 | 2.77 | 2.87 | 2.51 | 0.11 | -0.04 | -0.07 | 1.779 | 0.764 | 91.36 | 14.4 |
| 11.9 | 2.96 | 2.82 | 2.00 | 0.05 | -0.02 | -0.04 | 2.76 | 2.74 | 2.42 | 0.09 | -0.03 | -0.11 | 1.775 | 0.744 | 89.76 | 14.0 |
| 12.0 | 2.97 | 2.88 | 1.96 | 0.09 | -0.08 | -0.03 | 2.85 | 2.73 | 2.35 | 0.11 | -0.03 | -0.07 | 1.777 | 0.744 | 90.54 | 14.1 |
| 12.1 | 2.77 | 2.60 | 1.85 | 0.13 | 0.02 | 0.01 | 2.74 | 2.90 | 2.36 | 0.10 | -0.07 | -0.13 | 1.733 | 0.770 | 94.39 | 14.0 |
| 12.2 | 2.79 | 2.70 | 1.88 | 0.05 | -0.06 | 0.05 | 2.86 | 2.92 | 2.35 | 0.09 | -0.12 | -0.16 | 1.748 | 0.775 | 95.80 | 14.2 |
| 12.3 | 2.87 | 2.61 | 1.89 | 0.07 | 0.04 | 0.17 | 3.00 | 2.88 | 2.24 | 0.16 | -0.06 | -0.03 | 1.748 | 0.774 | 96.52 | 14.2 |
| 12.4 | 2.50 | 2.48 | 1.96 | -0.02 | 0.02 | 0.05 | 3.14 | 3.15 | 2.40 | 0.18 | -0.17 | 0.01 | 1.736 | 0.834 | 104.79 | 15.1 |
| 12.5 | 2.58 | 2.55 | 1.95 | -0.09 | 0.02 | 0.08 | 2.77 | 2.89 | 2.26 | 0.04 | -0.07 | -0.06 | 1.717 | 0.769 | 97.42 | 13.9 |
| 12.6 | 2.54 | 2.45 | 2.01 | 0.05 | 0.09 | 0.08 | 2.88 | 3.06 | 2.31 | 0.10 | -0.17 | -0.06 | 1.723 | 0.799 | 101.98 | 14.4 |
| 12.7 | 2.51 | 2.29 | 1.92 | -0.03 | 0.16 | 0.18 | 3.08 | 2.94 | 2.30 | 0.10 | -0.03 | -0.06 | 1.704 | 0.815 | 104.85 | 14.5 |
| 12.8 | 2.58 | 2.60 | 2.00 | 0.02 | 0.11 | 0.13 | 3.05 | 3.03 | 2.32 | 0.01 | -0.05 | 0.00 | 1.743 | 0.803 | 104.18 | 14.6 |
| 12.9 | 2.48 | 2.39 | 2.02 | 0.02 | 0.03 | 0.16 | 3.14 | 3.10 | 2.26 | 0.13 | -0.04 | -0.04 | 1.724 | 0.822 | 107.46 | 14.7 |
| 13.0 | 2.35 | 2.33 | 2.03 | 0.01 | 0.08 | 0.15 | 3.10 | 3.27 | 2.39 | 0.06 | 0.03 | 0.05 | 1.720 | 0.849 | 111.84 | 15.2 |
| 13.1 | 2.27 | 2.16 | 1.87 | -0.07 | 0.06 | 0.15 | 3.30 | 3.31 | 2.38 | 0.19 | -0.05 | 0.08 | 1.697 | 0.883 | 117.25 | 15.6 |
| 13.2 | 2.22 | 2.17 | 2.02 | -0.16 | 0.10 | 0.14 | 3.15 | 3.19 | 2.39 | 0.10 | -0.08 | 0.08 | 1.696 | 0.858 | 114.81 | 15.2 |
| 13.3 | 2.11 | 2.04 | 1.97 | -0.22 | 0.08 | 0.05 | 3.28 | 3.25 | 2.44 | -0.04 | 0.02 | 0.16 | 1.682 | 0.889 | 119.81 | 15.7 |
| 13.4 | 1.99 | 2.08 | 1.93 | 0.03 | 0.08 | 0.09 | 3.20 | 3.22 | 2.41 | 0.00 | -0.01 | 0.07 | 1.667 | 0.884 | 120.02 | 15.5 |
| 13.5 | 2.01 | 1.91 | 1.88 | -0.04 | 0.07 | 0.08 | 3.08 | 3.26 | 2.34 | 0.02 | 0.06 | -0.01 | 1.645 | 0.880 | 120.43 | 15.3 |
| 13.6 | 1.95 | 1.84 | 1.88 | -0.10 | 0.10 | 0.06 | 3.14 | 3.17 | 2.34 | 0.01 | 0.03 | 0.16 | 1.634 | 0.883 | 121.72 | 15.3 |
| 13.7 | 1.81 | 1.77 | 1.78 | -0.08 | 0.06 | 0.05 | 3.24 | 3.40 | 2.26 | -0.03 | 0.07 | 0.02 | 1.620 | 0.915 | 127.09 | 15.8 |
| 13.8 | 1.71 | 1.70 | 1.95 | -0.11 | 0.02 | 0.12 | 3.10 | 3.53 | 2.29 | -0.09 | 0.08 | 0.16 | 1.620 | 0.918 | 128.34 | 15.9 |
| 13.9 | 1.80 | 1.49 | 1.92 | -0.01 | -0.01 | 0.04 | 3.30 | 3.41 | 2.44 | -0.11 | 0.09 | 0.11 | 1.621 | 0.942 | 132.68 | 16.4 |
| 14.0 | 1.46 | 1.38 | 1.93 | 0.02 | -0.04 | 0.03 | 3.23 | 3.32 | 2.36 | 0.01 | 0.01 | 0.13 | 1.575 | 0.943 | 133.81 | 16.3 |
| 14.1 | 1.52 | 1.33 | 1.95 | -0.05 | -0.01 | 0.04 | 3.02 | 3.20 | 2.40 | -0.08 | 0.01 | 0.13 | 1.564 | 0.919 | 131.30 | 15.8 |
| 14.5 | 1.32 | 1.20 | 1.96 | 0.01 | -0.01 | -0.07 | 3.01 | 3.02 | 2.71 | -0.03 | -0.02 | 0.12 | 1.545 | 0.944 | 138.67 | 16.3 |
| 15.0 | 1.15 | 0.88 | 1.65 | 0.11 | 0.01 | -0.09 | 2.74 | 2.67 | 2.80 | -0.09 | 0.03 | 0.06 | 1.454 | 0.941 | 143.04 | 16.0 |
| 15.5 | 1.12 | 0.93 | 1.46 | 0.14 | -0.01 | -0.04 | 2.66 | 2.60 | 2.79 | 0.07 | -0.15 | 0.00 | 1.431 | 0.936 | 147.10 | 15.8 |
| 16.0 | 1.09 | 1.07 | 1.36 | 0.06 | 0.01 | -0.01 | 2.52 | 2.56 | 2.77 | 0.01 | -0.04 | 0.02 | 1.421 | 0.921 | 149.35 | 15.3 |
| 16.5 | 0.88 | 0.83 | 1.00 | 0.03 | -0.03 | -0.07 | 2.61 | 2.68 | 2.81 | 0.08 | -0.02 | 0.11 | 1.369 | 0.987 | 164.99 | 16.8 |
| 17.0 | 0.76 | 0.66 | 0.75 | -0.08 | 0.04 | -0.17 | 2.64 | 2.59 | 2.87 | 0.02 | -0.04 | 0.05 | 1.327 | 1.018 | 175.43 | 17.8 |
| 17.5 | 0.49 | 0.37 | 0.33 | 0.05 | -0.03 | -0.03 | 2.71 | 2.62 | 2.77 | -0.10 | 0.00 | -0.04 | 1.251 | 1.079 | 191.46 | 19.7 |
| 18.0 | 0.38 | 0.24 | 0.34 | 0.01 | -0.04 | 0.00 | 2.62 | 2.49 | 2.64 | 0.01 | 0.04 | 0.00 | 1.209 | 1.069 | 195.00 | 19.7 |
| 18.5 | 0.06 | 0.14 | 0.07 | 0.05 | -0.01 | 0.01 | 2.56 | 2.51 | 2.47 | -0.06 | -0.09 | -0.03 | 1.142 | 1.102 | 206.56 | 21.3 |
| 19.0 | -0.07 | -0.09 | -0.12 | 0.09 | -0.04 | -0.04 | 2.42 | 2.34 | 2.33 | 0.07 | -0.05 | -0.06 | 1.066 | 1.108 | 213.38 | 22.5 |
| 19.5 | -0.24 | -0.16 | -0.15 | 0.08 | -0.05 | 0.10 | 2.10 | 2.14 | 2.11 | 0.03 | -0.05 | -0.01 | 0.985 | 1.074 | 212.36 | 22.7 |
| 20.0 | -0.19 | -0.27 | -0.32 | 0.03 | 0.01 | 0.09 | 1.83 | 2.06 | 2.04 | 0.02 | -0.05 | 0.00 | 0.930 | 1.061 | 215.09 | 23.3 |
| 20.5 | -0.27 | -0.45 | -0.44 | -0.05 | 0.01 | 0.01 | 1.73 | 1.72 | 1.79 | 0.06 | 0.05 | -0.02 | 0.837 | 1.043 | 216.61 | 24.9 |
| 21.0 | -0.42 | -0.44 | -0.52 | 0.00 | -0.04 | -0.01 | 1.59 | 1.44 | 1.43 | -0.01 | 0.00 | 0.02 | 0.740 | 1.005 | 213.84 | 26.7 |
| 21.5 | -0.40 | -0.42 | -0.43 | 0.03 | -0.01 | -0.04 | 1.45 | 1.29 | 1.22 | 0.01 | -0.03 | 0.02 | 0.695 | 0.950 | 206.94 | 26.4 |
| 22.0 | -0.42 | -0.35 | -0.34 | 0.00 | 0.02 | -0.03 | 1.22 | 1.17 | 1.14 | -0.01 | 0.00 | 0.00 | 0.657 | 0.894 | 199.45 | 25.9 |
| 22.5 | -0.38 | -0.36 | -0.33 | 0.00 | 0.02 | -0.02 | 1.04 | 1.02 | 0.98 | 0.00 | 0.00 | 0.00 | 0.599 | 0.846 | 192.97 | 26.8 |
| 23.0 | -0.23 | -0.30 | -0.26 | -0.02 | -0.01 | -0.01 | 0.93 | 0.92 | 0.87 | 0.01 | 0.05 | -0.01 | 0.584 | 0.775 | 180.74 | 24.9 |
| 23.5 | -0.28 | -0.28 | -0.20 | 0.00 | 0.02 | -0.01 | 0.86 | 1.02 | 0.86 | 0.02 | 0.04 | 0.03 | 0.589 | 0.776 | 184.76 | 24.7 |
| 24.0 | -0.20 | -0.18 | -0.12 | 0.02 | 0.03 | 0.00 | 0.74 | 0.70 | 0.72 | 0.00 | 0.02 | -0.01 | 0.534 | 0.674 | 163.92 | 23.9 |
| 24.5 | -0.11 | -0.16 | -0.04 | 0.00 | 0.01 | 0.01 | 0.70 | 0.74 | 0.72 | 0.01 | 0.02 | 0.00 | 0.558 | 0.645 | 160.27 | 21.5 |
| 25.0 | -0.11 | -0.12 | -0.07 | 0.00 | -0.01 | -0.03 | 0.65 | 0.62 | 0.67 | 0.00 | 0.02 | -0.02 | 0.525 | 0.614 | 155.65 | 22.4 |

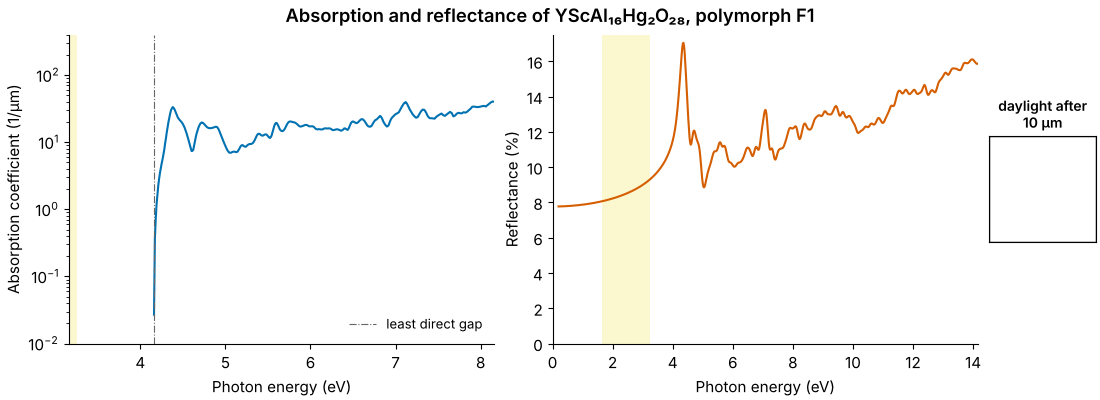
The absorption coefficient of the mean permittivity (left), and the reflectance face on as a mean over polarisations, smoothed by 0.05 eV (middle), moved up by 0.77 eV to HSE06's gap. Yellow marks the visible range. The square is the colour of daylight after 10 µm of the crystal, with no loss to reflection.

Daylight that has passed 10 µm of the crystal has the CIELAB coordinates L* 100, a* 0, b* 0, which is colourless. With no shift it has L* 100, a* 0, b* 0, which is colourless. Daylight and the eye are the CIE's standards, D65 and the observer of 1931. Excitons, which are left out, absorb below the gap, and so could colour it.

These are the most prominent peaks of the mean ε₂ between bands below 14 eV, after smoothing by 0.1 eV. The shares are those of the transitions within 0.25 eV of each, by the shells on which they start and end.

| Energy (eV) | ε₂ | Largest shares |
| --- | --- | --- |
| 4.40 | 1.84 | O p → Hg s 15%, O p → O p 15% and O p → Sc d 12% |
| 5.78 | 1.17 | O p → Sc d 21%, O p → Hg s 21% and O p → O p 20% |
| 7.10 | 1.60 | O p → Sc d 31%, O p → O p 13% and O p → Hg p 10% |

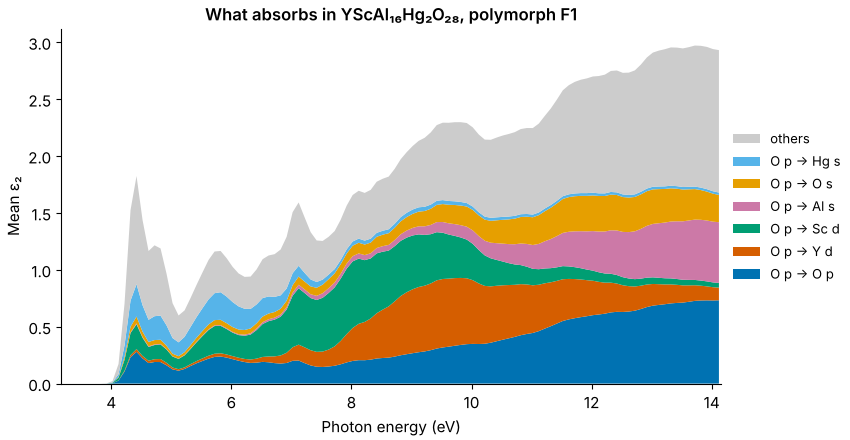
The mean ε₂, moved up by 0.77 eV to HSE06's gap, smoothed by 0.1 eV and split by the shells on which its transitions start and end. The shares are those at the coarser mesh's points, by the states' weights in the atoms' spheres.

#### Energy loss and films

A fast electron loses energy in proportion to −Im(1/ε), which peaks at a plasmon, where ε₁ passes through zero. A peak at which ε₁ stays far from zero comes from transitions between bands, and the main plasmon can lie above the range shown. Local fields, which are left out, move such peaks, and transitions above 30 eV count here only by their static part. The curve is highest near the end of its range, and isn't reliable there, since local fields can damp such a rise strongly and the calculated bands are running out.

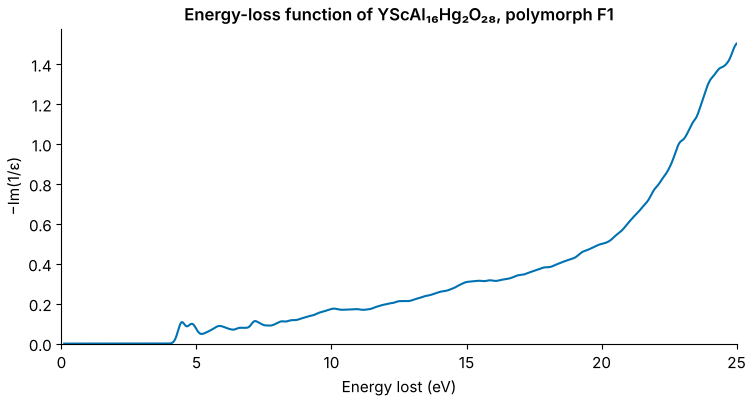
The loss function of the mean permittivity, as fast electrons would see it at small angles, moved up by 0.77 eV to HSE06's gap, smoothed by 0.1 eV.

A free-standing film of thickness d passes the share |(1 − r²) e^(iδ) / (1 − r² e^(2iδ))|² of the light, with r = (√ε − 1)/(√ε + 1) and δ = 2π √ε d/λ. The table gives it in %, for the mean permittivity.

| Wavelength (nm) | 50 nm | 200 nm | 1000 nm |
| --- | --- | --- | --- |
| 193 | 40.9 | 3.6 | 0.0 |
| 248 | 55.5 | 15.1 | 0.0 |
| 355 | 67.9 | 90.8 | 81.4 |
| 405 | 69.8 | 90.7 | 86.8 |
| 486 | 74.0 | 70.9 | 71.0 |
| 589 | 79.0 | 85.4 | 93.2 |
| 656 | 81.7 | 96.5 | 72.1 |
| 1064 | 91.4 | 78.3 | 77.0 |
| 1550 | 95.6 | 73.4 | 81.0 |
| 2500 | 98.2 | 81.8 | 74.4 |

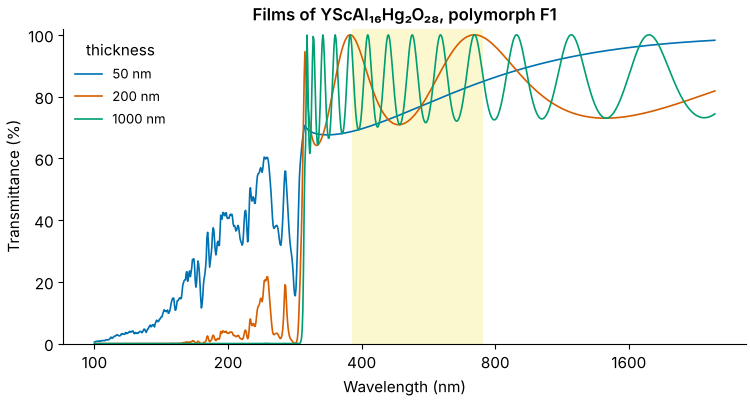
The transmittance of free-standing films of fine grains, with their interference fringes, moved up by 0.77 eV to HSE06's gap. Yellow marks the visible range.

#### Refractive index

Under the gap the principal indices are the roots of the tensor's eigenvalues, and the birefringence is the greatest less the least. The lattice's part, which lowers the index in the infrared, is left out.

| Wavelength (nm) | Least | Middle | Greatest | Mean | Birefringence |
| --- | --- | --- | --- | --- | --- |
| 355 | 1.810 | 1.841 | 2.066 | 1.906 | 0.256 |
| 405 | 1.784 | 1.813 | 1.986 | 1.861 | 0.202 |
| 486 | 1.762 | 1.789 | 1.931 | 1.827 | 0.169 |
| 589 | 1.748 | 1.775 | 1.900 | 1.807 | 0.152 |
| 656 | 1.742 | 1.769 | 1.888 | 1.800 | 0.146 |
| 1064 | 1.729 | 1.755 | 1.862 | 1.782 | 0.133 |
| 1550 | 1.725 | 1.751 | 1.854 | 1.777 | 0.129 |
| 2500 | 1.723 | 1.749 | 1.850 | 1.774 | 0.127 |
| 5000 | 1.722 | 1.748 | 1.848 | 1.773 | 0.126 |

The Abbe number is (n₅₈₉ − 1)/(n₄₈₆ − n₆₅₆) = 0.8075/0.02746 = 29. Infrared phonons and excitons, which are missing, would both lower it.

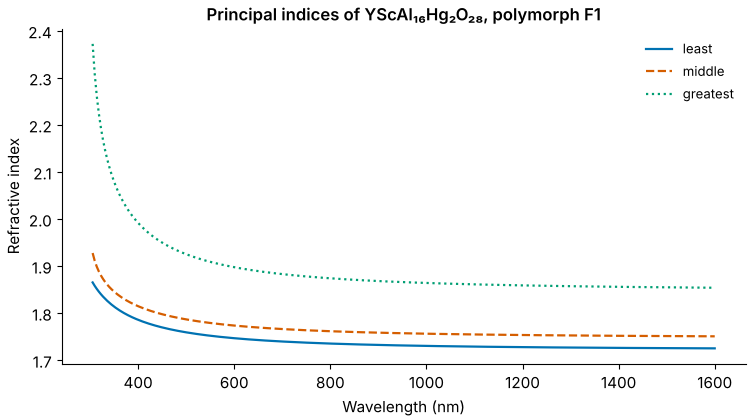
The three principal refractive indices where the crystal doesn't absorb by direct transitions, moved up by 0.77 eV to HSE06's gap. The lattice's part is left out.

Up to 3.12 eV the mean permittivity fits Sellmeier's form n² = 2.3588 + 0.7859 λ²/(λ² − 0.04807), with λ in µm, and misses by 4.1e-04 as a root mean square. From it come the group index, n − λ dn/dλ, and the dispersion of the group velocity, λ³/(2πc²) d²n/dλ². The lattice's part, which turns the dispersion negative in the infrared, is left out.

| Wavelength (nm) | Index | Group index | Dispersion (fs²/mm) |
| --- | --- | --- | --- |
| 405 | 1.863 | 2.110 | 803 |
| 486 | 1.829 | 1.967 | 468 |
| 589 | 1.809 | 1.890 | 305 |
| 656 | 1.801 | 1.863 | 249 |
| 1064 | 1.783 | 1.804 | 122 |
| 1550 | 1.778 | 1.787 | 78 |
| 2500 | 1.775 | 1.779 | 46 |

#### Excitons

The gap is indirect, so this is the exciton between the two band edges, and not the one that light makes directly. The band structure's run gave the edges' curvatures along x, y and z, as inverse masses in units of the free electron's: 0.037, 0.157, 0.273 for holes and 1.150, 0.352, 0.147 for electrons. Their means are 0.156 and 0.550, so the reduced mass is μ = 1/(0.156 + 0.550) = 1.418. With the electronic permittivity ε = 3.14, the hydrogen model binds an exciton by 13.606 eV × μ/ε² = 1951 meV, at a radius of 0.529 Å × ε/μ = 1.2 Å. That radius is under 8 Å, the least at which the model is trusted here, so the number only says that the exciton is tightly bound.

#### Error bars

Each value was found again from the coarser mesh's spectrum, and with the gap raised by its own error bar. Its error bar is the root of the sum of the two changes' squares. That covers the sampling of the Brillouin zone alone. The last column has each value with r²SCAN+rVV10's own gap, and so shows how much it hangs on the functional. Neither covers excitons, local fields or the lattice's motion.

|  | Finer mesh | Coarser mesh | Gap raised by its error bar | ± | With no shift |
| --- | --- | --- | --- | --- | --- |
| Mean electronic permittivity after the shift | 3.144 | 3.144 | 3.139 | 0.005 | 3.321 |
| Least principal permittivity | 2.965 | 2.965 | 2.961 | 0.004 | 3.110 |
| Greatest principal permittivity | 3.414 | 3.413 | 3.408 | 0.007 | 3.644 |
| Mean index at 589 nm | 1.8075 | 1.8073 | 1.8056 | 0.0019 | 1.8749 |
| Birefringence at 589 nm without local fields | 0.1521 | 0.1513 | 0.1511 | 0.0013 | 0.1945 |
| Abbe number | 29.4 | 29.5 | 29.8 | 0.4 | 18.2 |
| Energy at which absorption first reaches 1 per µm (eV) | 4.187 | 4.283 | 4.212 | 0.099 | 3.423 |
| Absorption 0.5 eV above the least direct gap (1/µm) | 13.40 | 15.34 | 13.44 | 1.95 | 11.09 |
| Absorption 1 eV above the least direct gap (1/µm) | 7.85 | 10.56 | 7.87 | 2.72 | 6.61 |
| Reflectance at 589 nm (%) | 8.28 | 8.27 | 8.25 | 0.03 | 9.27 |

The error bar of HSE06's gaps is the 0.0250 eV between its two meshes, and covers the mesh alone.

#### Limits

The shift rests on HSE06. Another hybrid can give another gap, which the error bars don't cover.

The exciton's radius is too small for the hydrogen model, so its binding is only a rough size.

Local fields differ between the axes, so they can change the birefringence by far more than its error bar here. A self-consistent response to a field includes them, and this spectrum doesn't.



Further known sources of error: the limited number of empty bands.

## Carrier masses of YScAl16Hg2O28 (F1)

The bands are VASP's, in r²SCAN, with a Hubbard U where the polymorph has one.

The values are those of state F1-1, which stands for the polymorph.

### The bands

The cell, in Å, is the one relaxed in r²SCAN+rVV10, with 48 atoms. Tensors below are in its Cartesian frame, directions in square brackets are the nearest short multiples of its vectors, within 8°, and k-points are fractions of its reciprocal vectors.

```
    7.2627    -0.0026     0.0068
    0.9826     7.3576     0.0091
    0.1626     1.7368     9.6022
```

The density was found in r²SCAN without spin–orbit coupling, in VASP, with plane waves to 500 eV on a 4×4×3 mesh. rVV10, which serves the forces, is left out.

VASP printed these iterations, with the energy, its change and the residuals:

```
       N       E                     dE             d eps       ncg     rms          rms(c)
DAV:   1    -0.558521351369E+03   -0.55852E+03   -0.10558E+01 13944   0.157E+01    0.585E+00
DAV:   2    -0.558435626989E+03    0.85724E-01   -0.67888E-01 17184   0.515E+00    0.508E+00
DAV:   3    -0.558422053058E+03    0.13574E-01   -0.15519E-01 17088   0.182E+00    0.249E+00
DAV:   4    -0.558421211303E+03    0.84176E-03   -0.45147E-02 17312   0.123E+00    0.802E-01
DAV:   5    -0.558418885985E+03    0.23253E-02   -0.98300E-03 16424   0.534E-01    0.292E-01
DAV:   6    -0.558419036545E+03   -0.15056E-03   -0.18782E-03 14328   0.257E-01    0.234E-01
DAV:   7    -0.558418992847E+03    0.43698E-04   -0.31210E-04 11008   0.109E-01    0.389E-02
DAV:   8    -0.558418970099E+03    0.22748E-04   -0.45186E-05  7048   0.691E-02    0.308E-02
DAV:   9    -0.558418971438E+03   -0.13394E-05   -0.40455E-05  6648   0.510E-02
   1 F= -.55841897E+03 E0= -.55841897E+03  d E =-.257182E-60
```

Transport needs the bands' slopes within a few kT of each edge, which a uniform mesh smooths over where a valley is narrow. So the levels were found on a 6×6×4 mesh, and its spacing was then halved, up to three times, wherever a band bends sharply near an edge. That gave 216 distinct k-points, 76 of them on the uniform mesh. 8 valence and 2 conduction bands come within 1.2 eV of the edges, and BoltzTraP2 fitted each by a Fourier series that reaches 80 Å in real space. The density, the levels and the fit took 6397 s on 16 CPUs (Intel Xeon @ 2.80GHz).

These are the levels in eV that VASP returned at the 160 k-points that come nearest to either edge, with the nearest first. V1 is the highest valence level and C1 the lowest conduction level.

| k | V3 | V2 | V1 | C1 | C2 |
| --- | --- | --- | --- | --- | --- |
| (0.5, 0, 0) | 4.4408 | 4.5638 | 5.1270 | 8.6130 | 9.3349 |
| (0.5, 0, 0.5) | 4.3895 | 4.4737 | 5.2220 | 8.6458 | 9.3521 |
| (0.417, −0.083, 0.5) | 4.3909 | 4.4732 | 5.2201 | 8.6810 | 9.3179 |
| (0.417, 0, 0.5) | 4.3962 | 4.4751 | 5.2181 | 8.6790 | 9.3523 |
| (0.5, 0.083, 0.5) | 4.3939 | 4.4729 | 5.2179 | 8.6550 | 9.3251 |
| (0.5, 0, 0.125) | 4.4311 | 4.5468 | 5.1419 | 8.6178 | 9.3374 |
| (0.333, −0.167, 0.5) | 4.4015 | 4.4718 | 5.2151 | 8.7676 | 9.2376 |
| (0.417, −0.167, 0.5) | 4.3924 | 4.4696 | 5.2142 | 8.6980 | 9.2446 |
| (0.5, 0.083, 0) | 4.4386 | 4.5638 | 5.1266 | 8.6236 | 9.3085 |
| (0.5, 0.083, −0.375) | 4.3962 | 4.4892 | 5.2113 | 8.6514 | 9.3249 |
| (0.417, −0.167, 0.375) | 4.3887 | 4.4888 | 5.2102 | 8.6990 | 9.2461 |
| (0.417, −0.083, 0.375) | 4.3841 | 4.4867 | 5.2098 | 8.6807 | 9.3180 |
| (0.417, 0.083, 0.5) | 4.4055 | 4.4753 | 5.2089 | 8.6932 | 9.3315 |
| (0.5, 0, 0.375) | 4.3923 | 4.4840 | 5.2089 | 8.6410 | 9.3496 |
| (0.5, 0.083, 0.125) | 4.4327 | 4.5483 | 5.1344 | 8.6272 | 9.3087 |
| (0.333, 0, 0.5) | 4.4063 | 4.4782 | 5.2075 | 8.7716 | 9.3541 |
| (0.417, 0, −0.375) | 4.4032 | 4.4877 | 5.2075 | 8.6713 | 9.3495 |
| (0.5, 0.167, 0.5) | 4.4042 | 4.4707 | 5.2069 | 8.6802 | 9.2569 |
| (0.5, 0.083, −0.125) | 4.4240 | 4.5481 | 5.1474 | 8.6291 | 9.3132 |
| (0.5, 0.167, −0.375) | 4.4007 | 4.4934 | 5.2060 | 8.6778 | 9.2584 |
| (0.5, 0, 0.25) | 4.4077 | 4.5116 | 5.1762 | 8.6293 | 9.3435 |
| (0.167, −0.333, 0.5) | 4.4453 | 4.4805 | 5.2058 | 8.8119 | 9.2306 |
| (0.417, 0.083, −0.375) | 4.4054 | 4.4946 | 5.2048 | 8.6867 | 9.3311 |
| (0.083, −0.417, 0.5) | 4.4509 | 4.4948 | 5.2045 | 8.7523 | 9.3123 |
| (0, 0.5, 0.5) | 4.4519 | 4.5009 | 5.2044 | 8.7267 | 9.3481 |
| (0.417, −0.083, −0.375) | 4.4017 | 4.4815 | 5.2039 | 8.6726 | 9.3129 |
| (0.417, −0.25, 0.5) | 4.4008 | 4.4656 | 5.2023 | 8.7243 | 9.1614 |
| (0.417, −0.25, 0.375) | 4.3945 | 4.4894 | 5.2022 | 8.7266 | 9.1631 |
| (0, 0.417, 0.5) | 4.4520 | 4.4992 | 5.2018 | 8.7560 | 9.3484 |
| (0.167, −0.417, 0.5) | 4.4501 | 4.4830 | 5.2017 | 8.7657 | 9.2229 |
| (0.083, 0.5, 0.5) | 4.4525 | 4.4966 | 5.2015 | 8.7374 | 9.3102 |
| (0.417, 0, 0.375) | 4.3839 | 4.4831 | 5.2010 | 8.6775 | 9.3503 |
| (0.083, −0.417, 0.375) | 4.4606 | 4.4933 | 5.2009 | 8.7567 | 9.3155 |
| (0, 0.417, −0.375) | 4.4660 | 4.5036 | 5.1999 | 8.7589 | 9.3485 |
| (0.5, 0.083, 0.375) | 4.3903 | 4.4794 | 5.1993 | 8.6494 | 9.3204 |
| (0.167, −0.167, 0.5) | 4.4236 | 4.4854 | 5.1989 | 8.9625 | 9.2902 |
| (0.333, −0.333, 0.5) | 4.4225 | 4.4630 | 5.1973 | 8.7806 | 9.0968 |
| (0.5, 0.083, 0.25) | 4.4098 | 4.5095 | 5.1652 | 8.6379 | 9.3136 |
| (0.417, 0.167, −0.375) | 4.4078 | 4.5008 | 5.1969 | 8.7149 | 9.2672 |
| (0, 0.5, 0.375) | 4.4707 | 4.4968 | 5.1955 | 8.7265 | 9.3504 |
| (0.417, 0.167, 0.5) | 4.4163 | 4.4741 | 5.1953 | 8.7203 | 9.2657 |
| (0.417, −0.167, −0.375) | 4.4028 | 4.4783 | 5.1950 | 8.6892 | 9.2386 |
| (0, 0.333, 0.5) | 4.4494 | 4.4963 | 5.1947 | 8.8373 | 9.3505 |
| (0.083, 0.5, −0.375) | 4.4726 | 4.5026 | 5.1947 | 8.7357 | 9.3082 |
| (0.5, 0.25, −0.375) | 4.4050 | 4.4966 | 5.1946 | 8.7128 | 9.1766 |
| (0.5, 0.083, −0.25) | 4.4026 | 4.5178 | 5.1827 | 8.6406 | 9.3199 |
| (0.083, 0.417, 0.5) | 4.4541 | 4.4949 | 5.1943 | 8.7783 | 9.3086 |
| (0.25, −0.417, 0.5) | 4.4474 | 4.4691 | 5.1943 | 8.7852 | 9.1256 |
| (0.167, 0.5, 0.5) | 4.4540 | 4.4849 | 5.1937 | 8.7653 | 9.2185 |
| (0.25, 0, 0.5) | 4.4121 | 4.4823 | 5.1936 | 8.9027 | 9.3610 |
| (0.5, 0.25, 0.5) | 4.4157 | 4.4681 | 5.1921 | 8.7140 | 9.1744 |
| (0.083, 0.5, 0.375) | 4.4625 | 4.4886 | 5.1911 | 8.7388 | 9.3149 |
| (0.167, −0.083, 0.5) | 4.4130 | 4.4884 | 5.1899 | 9.0119 | 9.3466 |
| (0.083, −0.417, −0.375) | 4.4686 | 4.4980 | 5.1891 | 8.7469 | 9.3126 |
| (0.167, 0.5, −0.375) | 4.4672 | 4.5055 | 5.1890 | 8.7625 | 9.2139 |
| (0.167, −0.417, −0.375) | 4.4690 | 4.4966 | 5.1889 | 8.7591 | 9.2199 |
| (0.417, 0, 0) | 4.4399 | 4.5624 | 5.1169 | 8.6483 | 9.3357 |
| (0.083, −0.167, 0.5) | 4.4238 | 4.4945 | 5.1867 | 9.0271 | 9.3497 |
| (0.417, 0.083, 0.375) | 4.3908 | 4.4793 | 5.1863 | 8.6912 | 9.3273 |
| (0, 0.25, −0.375) | 4.4360 | 4.5140 | 5.1856 | 8.9576 | 9.3550 |
| (0.417, 0, −0.125) | 4.4373 | 4.5473 | 5.1359 | 8.6497 | 9.3377 |
| (0, 0.25, 0.5) | 4.4394 | 4.4956 | 5.1853 | 8.9509 | 9.3578 |
| (0.417, −0.167, 0.25) | 4.3874 | 4.5202 | 5.1853 | 8.6917 | 9.2422 |
| (0.5, 0.167, 0.375) | 4.3937 | 4.4770 | 5.1853 | 8.6744 | 9.2510 |
| (0, 0.417, 0.375) | 4.4616 | 4.4961 | 5.1841 | 8.7522 | 9.3531 |
| (0.167, 0.417, 0.5) | 4.4569 | 4.4834 | 5.1841 | 8.8119 | 9.2154 |
| (0.417, −0.083, 0) | 4.4347 | 4.5644 | 5.1242 | 8.6512 | 9.3013 |
| (0.25, −0.417, −0.375) | 4.4607 | 4.4955 | 5.1837 | 8.7777 | 9.1216 |
| (0.417, −0.083, −0.125) | 4.4376 | 4.5502 | 5.1355 | 8.6516 | 9.3012 |
| (0.25, 0.5, 0.5) | 4.4550 | 4.4706 | 5.1834 | 8.7970 | 9.1175 |
| (0.417, −0.25, 0.25) | 4.3840 | 4.5250 | 5.1833 | 8.7215 | 9.1599 |
| (0.417, −0.25, −0.375) | 4.4142 | 4.4792 | 5.1832 | 8.7158 | 9.1557 |
| (0.333, 0.167, 0.5) | 4.4249 | 4.4774 | 5.1831 | 8.8108 | 9.2683 |
| (0.5, 0.167, −0.25) | 4.3953 | 4.5252 | 5.1829 | 8.6686 | 9.2547 |
| (0.5, 0.167, 0) | 4.4297 | 4.5648 | 5.1259 | 8.6523 | 9.2420 |
| (0.167, −0.333, 0.25) | 4.3956 | 4.5306 | 5.1828 | 8.8209 | 9.2349 |
| (0.167, 0.5, 0.375) | 4.4507 | 4.4806 | 5.1827 | 8.7687 | 9.2220 |
| (0.25, 0.083, 0.5) | 4.4193 | 4.4815 | 5.1825 | 8.9177 | 9.3405 |
| (0.083, −0.417, 0.25) | 4.4172 | 4.5356 | 5.1816 | 8.7571 | 9.3206 |
| (0, 0.417, −0.25) | 4.4246 | 4.5446 | 5.1807 | 8.7589 | 9.3536 |
| (0.5, 0.167, 0.125) | 4.4335 | 4.5504 | 5.1275 | 8.6547 | 9.2405 |
| (0.167, 0, 0.5) | 4.4101 | 4.4888 | 5.1802 | 9.0369 | 9.3790 |
| (0.333, −0.333, 0.25) | 4.3749 | 4.5241 | 5.1795 | 8.7883 | 9.0922 |
| (0.333, −0.167, 0.25) | 4.3767 | 4.5178 | 5.1794 | 8.7677 | 9.2354 |
| (0.417, 0, 0.125) | 4.4217 | 4.5439 | 5.1300 | 8.6558 | 9.3385 |
| (0.083, −0.167, 0.375) | 4.4175 | 4.5061 | 5.1791 | 9.0365 | 9.3507 |
| (0.417, −0.083, 0.25) | 4.3903 | 4.5140 | 5.1788 | 8.6718 | 9.3132 |
| (0.083, 0.25, −0.375) | 4.4345 | 4.5174 | 5.1787 | 8.9799 | 9.3106 |
| (0.25, 0.083, −0.375) | 4.4120 | 4.5042 | 5.1786 | 8.9081 | 9.3399 |
| (0.5, 0.333, 0.5) | 4.4257 | 4.4668 | 5.1776 | 8.7473 | 9.1017 |
| (0.083, −0.083, 0.5) | 4.4090 | 4.4965 | 5.1776 | 9.0998 | 9.3880 |
| (0.5, 0.25, −0.25) | 4.3885 | 4.5313 | 5.1772 | 8.7056 | 9.1737 |
| (0.5, 0.167, −0.125) | 4.4091 | 4.5524 | 5.1497 | 8.6581 | 9.2479 |
| (0, 0.167, 0.5) | 4.4227 | 4.4973 | 5.1760 | 9.0632 | 9.3773 |
| (0.417, 0, −0.25) | 4.4173 | 4.5150 | 5.1741 | 8.6592 | 9.3434 |
| (0.083, 0.25, 0.5) | 4.4414 | 4.4906 | 5.1758 | 8.9756 | 9.3171 |
| (0.417, −0.083, 0.125) | 4.4132 | 4.5461 | 5.1432 | 8.6596 | 9.3063 |
| (0.417, 0.083, −0.25) | 4.4076 | 4.5228 | 5.1755 | 8.6755 | 9.3264 |
| (0.167, 0.333, 0.5) | 4.4545 | 4.4812 | 5.1753 | 8.8927 | 9.2172 |
| (0.083, 0.417, 0.375) | 4.4530 | 4.4891 | 5.1753 | 8.7765 | 9.3149 |
| (0.083, 0.5, −0.25) | 4.4398 | 4.5446 | 5.1749 | 8.7345 | 9.3102 |
| (0.417, −0.083, −0.25) | 4.4222 | 4.5122 | 5.1693 | 8.6604 | 9.3060 |
| (0, 0.5, 0.25) | 4.4374 | 4.5365 | 5.1743 | 8.7255 | 9.3562 |
| (0, 0.333, −0.25) | 4.4120 | 4.5469 | 5.1735 | 8.8430 | 9.3537 |
| (0.333, 0.5, 0.5) | 4.4484 | 4.4650 | 5.1733 | 8.8083 | 9.0514 |
| (0.417, 0.167, −0.25) | 4.3967 | 4.5315 | 5.1733 | 8.7051 | 9.2637 |
| (0.25, 0.5, 0.375) | 4.4376 | 4.4767 | 5.1727 | 8.8024 | 9.1175 |
| (0.167, −0.083, 0.375) | 4.4031 | 4.4942 | 5.1725 | 9.0221 | 9.3483 |
| (0.167, 0.083, 0.5) | 4.4166 | 4.4868 | 5.1723 | 9.0454 | 9.3549 |
| (0.167, 0.5, −0.25) | 4.4357 | 4.5493 | 5.1714 | 8.7618 | 9.2108 |
| (0.5, 0.167, 0.25) | 4.4168 | 4.5120 | 5.1528 | 8.6639 | 9.2441 |
| (0, 0.167, −0.375) | 4.4179 | 4.5126 | 5.1710 | 9.0705 | 9.3744 |
| (0.5, 0.25, 0.375) | 4.4109 | 4.4778 | 5.1710 | 8.7087 | 9.1684 |
| (0.417, 0.083, 0) | 4.4401 | 4.5608 | 5.1107 | 8.6642 | 9.3158 |
| (0.083, 0, 0.5) | 4.4026 | 4.4963 | 5.1706 | 9.1297 | 9.4105 |
| (0.417, 0.167, 0.375) | 4.4035 | 4.4766 | 5.1700 | 8.7182 | 9.2599 |
| (0.083, 0.5, 0.25) | 4.4282 | 4.5274 | 5.1697 | 8.7388 | 9.3199 |
| (0, 0.083, 0.5) | 4.4059 | 4.4990 | 5.1694 | 9.1369 | 9.4105 |
| (0.083, 0.167, 0.5) | 4.4251 | 4.4920 | 5.1694 | 9.0728 | 9.3435 |
| (0.25, 0, 0.375) | 4.3972 | 4.4844 | 5.1690 | 8.9096 | 9.3605 |
| (0.417, 0.083, −0.125) | 4.4285 | 4.5487 | 5.1360 | 8.6662 | 9.3200 |
| (0.167, 0.167, 0.5) | 4.4298 | 4.4839 | 5.1685 | 9.0322 | 9.2907 |
| (0.083, 0.083, 0.5) | 4.4094 | 4.4944 | 5.1676 | 9.1235 | 9.3876 |
| (0.5, 0.333, −0.25) | 4.3851 | 4.5356 | 5.1673 | 8.7418 | 9.1002 |
| (0.417, 0, 0.25) | 4.3917 | 4.5085 | 5.1653 | 8.6680 | 9.3446 |
| (0, 0, 0.5) | 4.3985 | 4.4997 | 5.1671 | 9.1597 | 9.4299 |
| (0.333, 0.333, 0.5) | 4.4441 | 4.4730 | 5.1667 | 8.8426 | 9.1046 |
| (0.167, 0.083, −0.375) | 4.4107 | 4.5065 | 5.1659 | 9.0381 | 9.3532 |
| (0.167, 0, −0.375) | 4.4081 | 4.5008 | 5.1651 | 9.0279 | 9.3765 |
| (0.167, 0.417, 0.375) | 4.4452 | 4.4802 | 5.1650 | 8.8126 | 9.2192 |
| (0.417, 0.083, 0.125) | 4.4281 | 4.5438 | 5.1168 | 8.6706 | 9.3161 |
| (0.417, −0.167, −0.125) | 4.4358 | 4.5541 | 5.1346 | 8.6707 | 9.2279 |
| (0.5, 0.5, 0.5) | 4.4354 | 4.4672 | 5.1636 | 8.7796 | 9.0370 |
| (0.417, −0.167, 0) | 4.4246 | 4.5666 | 5.1304 | 8.6717 | 9.2294 |
| (0.083, −0.417, −0.25) | 4.4519 | 4.5337 | 5.1625 | 8.7437 | 9.3162 |
| (0.167, 0.5, 0.25) | 4.4159 | 4.5201 | 5.1622 | 8.7703 | 9.2225 |
| (0.417, −0.167, −0.25) | 4.4258 | 4.5152 | 5.1622 | 8.6779 | 9.2317 |
| (0.167, 0.333, −0.25) | 4.4034 | 4.5545 | 5.1617 | 8.8954 | 9.2051 |
| (0.083, −0.083, 0.375) | 4.4025 | 4.5022 | 5.1611 | 9.1094 | 9.3899 |
| (0.333, 0, −0.25) | 4.4203 | 4.5179 | 5.1598 | 8.7509 | 9.3455 |
| (0.333, 0.167, −0.25) | 4.3944 | 4.5366 | 5.1594 | 8.7944 | 9.2660 |
| (0.333, −0.167, −0.25) | 4.4362 | 4.5167 | 5.1593 | 8.7456 | 9.2257 |
| (0.333, 0.333, −0.25) | 4.3880 | 4.5501 | 5.1587 | 8.8336 | 9.1004 |
| (0.083, 0.083, −0.375) | 4.4056 | 4.5085 | 5.1575 | 9.1230 | 9.3843 |
| (0.333, −0.333, −0.25) | 4.4437 | 4.5310 | 5.1574 | 8.7644 | 9.0867 |
| (0.333, 0.5, −0.25) | 4.4186 | 4.5474 | 5.1572 | 8.8029 | 9.0404 |
| (0.083, −0.417, 0.125) | 4.3627 | 4.5688 | 5.1569 | 8.7533 | 9.3247 |
| (0, 0.083, −0.375) | 4.4017 | 4.5079 | 5.1557 | 9.1428 | 9.4095 |
| (0, 0.417, 0.25) | 4.4471 | 4.5250 | 5.1557 | 8.7497 | 9.3600 |
| (0.417, −0.25, 0.125) | 4.3851 | 4.5554 | 5.1554 | 8.7119 | 9.1535 |
| (0.417, −0.25, −0.25) | 4.4333 | 4.5207 | 5.1549 | 8.7063 | 9.1493 |
| (0.417, −0.167, 0.125) | 4.4001 | 4.5504 | 5.1523 | 8.6803 | 9.2353 |
| (0, 0.417, −0.125) | 4.3678 | 4.5735 | 5.1543 | 8.7558 | 9.3610 |
| (0.083, 0.5, −0.125) | 4.3830 | 4.5755 | 5.1540 | 8.7343 | 9.3153 |
| (0.167, 0, 0.375) | 4.3985 | 4.4883 | 5.1538 | 9.0468 | 9.3799 |
| (0, 0.5, 0.125) | 4.3791 | 4.5713 | 5.1536 | 8.7241 | 9.3623 |
| (0.417, 0.083, 0.25) | 4.3977 | 4.5062 | 5.1488 | 8.6819 | 9.3209 |
| (0.167, −0.333, −0.25) | 4.4572 | 4.5285 | 5.1527 | 8.7958 | 9.2291 |
| (0.167, −0.167, 0.25) | 4.3872 | 4.5216 | 5.1514 | 8.9737 | 9.2931 |
| (0.083, 0, −0.375) | 4.4002 | 4.5033 | 5.1512 | 9.1259 | 9.4092 |

BoltzTraP2 returned 5.2219 eV for the valence band's top and 8.6132 eV for the conduction band's bottom. Their difference is a gap of 3.391 eV, against 3.512 eV in the run that relaxed the cell, which had rVV10 and other settings. A semilocal gap is too narrow, and a hybrid functional widens it by mixing in exact exchange. In separate runs in our DFT code, the dielectric-dependent hybrid of r²SCAN made this state's gap 1.983 eV wider than r²SCAN did, so for transport the two sides were moved that much further apart. That matters only for carriers that heat excites across it, and leaves the masses as they are.

A series can swing between its points, so 36 further k-points beside the edges were calculated and kept out of the fit:

| k | V1 calculated | V1 fitted | C1 calculated | C1 fitted |
| --- | --- | --- | --- | --- |
| (0.155, −0.341, −0.493) | 5.2050 | 5.2049 | 8.8062 | 8.8067 |
| (0.158, −0.315, 0.461) | 5.2079 | 5.2080 | 8.8318 | 8.8319 |
| (0.199, −0.38, 0.476) | 5.2035 | 5.2035 | 8.7865 | 8.7862 |
| (0.226, −0.295, 0.398) | 5.2073 | 5.2075 | 8.8356 | 8.8315 |
| (0.322, −0.007, −0.493) | 5.2068 | 5.2068 | 8.7871 | 8.7873 |
| (0.325, 0.019, 0.461) | 5.1995 | 5.1996 | 8.7887 | 8.7881 |
| (0.365, −0.047, 0.476) | 5.2152 | 5.2152 | 8.7279 | 8.7284 |
| (0.392, 0.038, 0.398) | 5.1960 | 5.1961 | 8.7061 | 8.7058 |
| (0.322, −0.174, −0.493) | 5.2141 | 5.2140 | 8.7802 | 8.7800 |
| (0.325, −0.148, 0.461) | 5.2155 | 5.2155 | 8.7789 | 8.7794 |
| (0.365, −0.214, 0.476) | 5.2126 | 5.2126 | 8.7458 | 8.7454 |
| (0.392, −0.129, 0.398) | 5.2136 | 5.2136 | 8.7081 | 8.7084 |
| (0.488, −0.007, 0.007) | 5.1269 | 5.1269 | 8.6137 | 8.6138 |
| (0.491, 0.019, −0.039) | 5.1288 | 5.1289 | 8.6145 | 8.6146 |
| (−0.468, −0.047, −0.024) | 5.1233 | 5.1233 | 8.6234 | 8.6236 |
| (−0.441, 0.038, −0.102) | 5.1355 | 5.1356 | 8.6360 | 8.6359 |
| (0.488, −0.007, 0.257) | 5.1784 | 5.1784 | 8.6315 | 8.6315 |
| (0.491, 0.019, 0.211) | 5.1617 | 5.1617 | 8.6265 | 8.6265 |
| (−0.468, −0.047, 0.226) | 5.1727 | 5.1727 | 8.6357 | 8.6358 |
| (−0.441, 0.038, 0.148) | 5.1439 | 5.1439 | 8.6340 | 8.6340 |
| (0.488, −0.007, −0.493) | 5.2219 | 5.2219 | 8.6464 | 8.6464 |
| (0.491, 0.019, 0.461) | 5.2197 | 5.2196 | 8.6463 | 8.6463 |
| (−0.468, −0.047, 0.476) | 5.2193 | 5.2193 | 8.6547 | 8.6548 |
| (−0.441, 0.038, 0.398) | 5.2117 | 5.2117 | 8.6568 | 8.6568 |
| (0.488, 0.159, 0.007) | 5.1235 | 5.1235 | 8.6515 | 8.6515 |
| (0.491, 0.185, −0.039) | 5.1300 | 5.1300 | 8.6631 | 8.6632 |
| (−0.468, 0.12, −0.024) | 5.1310 | 5.1310 | 8.6363 | 8.6362 |
| (−0.441, 0.205, −0.102) | 5.1489 | 5.1489 | 8.6808 | 8.6806 |
| (0.488, 0.159, 0.257) | 5.1536 | 5.1536 | 8.6646 | 8.6647 |
| (0.491, 0.185, 0.211) | 5.1392 | 5.1393 | 8.6703 | 8.6704 |
| (−0.468, 0.12, 0.226) | 5.1572 | 5.1572 | 8.6448 | 8.6447 |
| (−0.441, 0.205, 0.148) | 5.1358 | 5.1358 | 8.6750 | 8.6749 |
| (0.488, 0.159, −0.493) | 5.2072 | 5.2072 | 8.6798 | 8.6798 |
| (0.491, 0.185, 0.461) | 5.1977 | 5.1977 | 8.6880 | 8.6881 |
| (−0.468, 0.12, 0.476) | 5.2145 | 5.2145 | 8.6649 | 8.6648 |
| (−0.441, 0.205, 0.398) | 5.1921 | 5.1921 | 8.6935 | 8.6934 |

Over all the bands, weighted by how near each level is to its edge, the root mean square miss is 0.2 meV. The series doesn't overshoot the calculated edges.

### Valleys and band edges

A valley is a minimum of a band's distance from the gap. Minima with a barrier of under 15 meV between them count as one valley, which is placed at a point of symmetry if it holds one, and its depth is that of its lowest point. These lie within 0.3 eV of their edge. Copies are those that symmetry makes, less any that are joined in that way, and more copies or bands hold more carriers at the same energy.

| Carriers | k | Depth (eV) | Copies | Bands |
| --- | --- | --- | --- | --- |
| holes | (0.5, 0, 0.5) | 0.000 | 1 | 1 |
| electrons | (0.5, 0, 0) | 0.000 | 1 | 1 |
| electrons | (0, 0.5, 0) | 0.110 | 1 | 1 |

The highest valence band is 0.25 eV wide among the calculated points, and the lowest conduction band 0.57 eV.

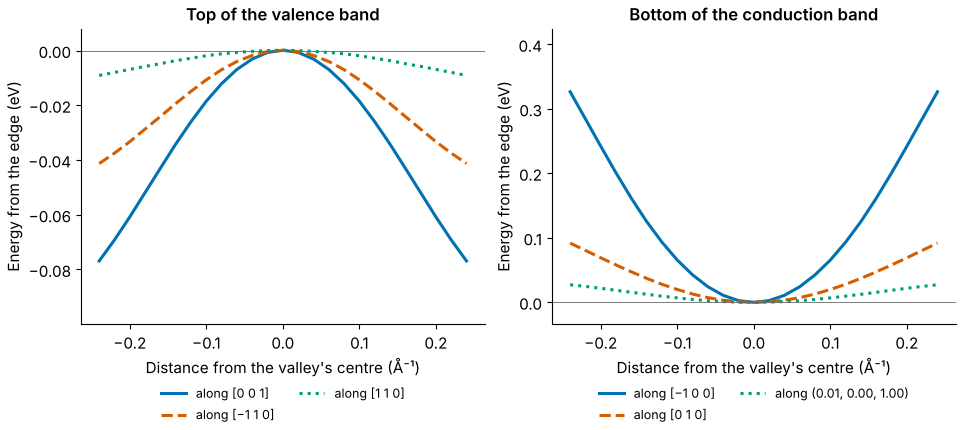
The interpolated bands of YScAl16Hg2O28 (F1) near each edge, in r²SCAN, along the three principal axes of that side's conductivity. Thick lines are the band at the edge, and thin ones any of the next three that come into view. The two panels have their own scales.

The band at the holes' edge, in eV from that edge, through k = (0.5, 0, 0.5):

| Distance (Å⁻¹) | Along [0 0 1] | Along [−1 1 0] | Along [1 1 0] |
| --- | --- | --- | --- |
| −0.24 | −0.0769 | −0.0413 | −0.0091 |
| −0.22 | −0.0692 | −0.0375 | −0.0080 |
| −0.20 | −0.0608 | −0.0333 | −0.0069 |
| −0.18 | −0.0519 | −0.0287 | −0.0058 |
| −0.16 | −0.0430 | −0.0241 | −0.0048 |
| −0.14 | −0.0342 | −0.0194 | −0.0037 |
| −0.12 | −0.0260 | −0.0149 | −0.0028 |
| −0.10 | −0.0185 | −0.0107 | −0.0019 |
| −0.08 | −0.0121 | −0.0070 | −0.0012 |
| −0.06 | −0.0069 | −0.0040 | −0.0007 |
| −0.04 | −0.0031 | −0.0018 | −0.0003 |
| −0.02 | −0.0007 | −0.0004 | 0.0000 |
| 0.00 | 0.0001 | 0.0001 | 0.0001 |
| 0.02 | −0.0007 | −0.0004 | 0.0000 |
| 0.04 | −0.0031 | −0.0018 | −0.0003 |
| 0.06 | −0.0069 | −0.0040 | −0.0007 |
| 0.08 | −0.0121 | −0.0070 | −0.0012 |
| 0.10 | −0.0185 | −0.0107 | −0.0019 |
| 0.12 | −0.0260 | −0.0149 | −0.0028 |
| 0.14 | −0.0342 | −0.0194 | −0.0037 |
| 0.16 | −0.0430 | −0.0241 | −0.0048 |
| 0.18 | −0.0519 | −0.0287 | −0.0058 |
| 0.20 | −0.0608 | −0.0333 | −0.0069 |
| 0.22 | −0.0692 | −0.0375 | −0.0080 |
| 0.24 | −0.0769 | −0.0413 | −0.0091 |

Its rise is its mean move away from the gap at ±0.04 Å⁻¹, and a parabola has m/mₑ = 3.81 eV Å² × k² over that rise. These masses are the fitted series' at this one point, and the next section's average over all the warm carriers.

| Along | Rise (meV) | Mass (mₑ) |
| --- | --- | --- |
| [0 0 1] | 3.20 | 1.9 |
| [−1 1 0] | 1.90 | 3.2 |
| [1 1 0] | 0.40 | 15 |

The band at the electrons' edge, in eV from that edge, through k = (0.5, 0, 0):

| Distance (Å⁻¹) | Along [−1 0 0] | Along [0 1 0] | Along (0.01, 0.00, 1.00) |
| --- | --- | --- | --- |
| −0.24 | 0.3264 | 0.0917 | 0.0271 |
| −0.22 | 0.2843 | 0.0803 | 0.0245 |
| −0.20 | 0.2419 | 0.0689 | 0.0216 |
| −0.18 | 0.2005 | 0.0578 | 0.0185 |
| −0.16 | 0.1612 | 0.0471 | 0.0154 |
| −0.14 | 0.1251 | 0.0370 | 0.0123 |
| −0.12 | 0.0931 | 0.0278 | 0.0094 |
| −0.10 | 0.0654 | 0.0197 | 0.0067 |
| −0.08 | 0.0424 | 0.0127 | 0.0043 |
| −0.06 | 0.0240 | 0.0071 | 0.0024 |
| −0.04 | 0.0107 | 0.0031 | 0.0010 |
| −0.02 | 0.0025 | 0.0006 | 0.0001 |
| 0.00 | −0.0002 | −0.0002 | −0.0002 |
| 0.02 | 0.0025 | 0.0006 | 0.0001 |
| 0.04 | 0.0107 | 0.0031 | 0.0010 |
| 0.06 | 0.0240 | 0.0071 | 0.0024 |
| 0.08 | 0.0424 | 0.0127 | 0.0043 |
| 0.10 | 0.0654 | 0.0197 | 0.0067 |
| 0.12 | 0.0931 | 0.0278 | 0.0094 |
| 0.14 | 0.1251 | 0.0370 | 0.0123 |
| 0.16 | 0.1612 | 0.0471 | 0.0154 |
| 0.18 | 0.2005 | 0.0578 | 0.0185 |
| 0.20 | 0.2419 | 0.0689 | 0.0216 |
| 0.22 | 0.2843 | 0.0803 | 0.0245 |
| 0.24 | 0.3264 | 0.0917 | 0.0271 |

Its rises and masses are found in the same way.

| Along | Rise (meV) | Mass (mₑ) |
| --- | --- | --- |
| [−1 0 0] | 10.90 | 0.56 |
| [0 1 0] | 3.30 | 1.8 |
| (0.01, 0.00, 1.00) | 1.20 | 5.1 |

### Effective masses

The mass that counts for conduction averages over every valley and band that the carriers occupy. With one time τ between collisions, σ = ne²τ/m, so the calculated σ/τ and n give the tensor 1/m without any knowledge of τ.

For holes at 300 K, BoltzTraP2 returned these densities and conductivities, with σ/τ in 10¹⁶ S/(m s):

| Fermi level into the band (eV) | Holes per cm³ | xx | xy | xz | yy | yz | zz |
| --- | --- | --- | --- | --- | --- | --- | --- |
| −0.270 | 1.45×10¹⁶ | 0.0023 | −0.0021 | 0.0002 | 0.0038 | 0.0011 | 0.0141 |
| −0.250 | 3.13×10¹⁶ | 0.0051 | −0.0045 | 0.0003 | 0.0082 | 0.0024 | 0.0306 |
| −0.230 | 6.79×10¹⁶ | 0.0110 | −0.0097 | 0.0007 | 0.0177 | 0.0052 | 0.0663 |
| −0.210 | 1.47×10¹⁷ | 0.0238 | −0.0211 | 0.0016 | 0.0385 | 0.0113 | 0.1438 |
| −0.190 | 3.19×10¹⁷ | 0.0516 | −0.0457 | 0.0035 | 0.0833 | 0.0244 | 0.3116 |
| −0.170 | 6.92×10¹⁷ | 0.1118 | −0.0990 | 0.0075 | 0.1806 | 0.0529 | 0.6753 |
| −0.150 | 1.50×10¹⁸ | 0.2420 | −0.2145 | 0.0163 | 0.3911 | 0.1146 | 1.4628 |
| −0.130 | 3.24×10¹⁸ | 0.5237 | −0.4640 | 0.0352 | 0.8465 | 0.2481 | 3.1661 |
| −0.110 | 7.01×10¹⁸ | 1.1309 | −1.0017 | 0.0755 | 1.8284 | 0.5367 | 6.8412 |
| −0.090 | 1.51×10¹⁹ | 2.4313 | −2.1523 | 0.1601 | 3.9337 | 1.1577 | 14.7277 |
| −0.070 | 3.24×10¹⁹ | 5.1784 | −4.5781 | 0.3313 | 8.3913 | 2.4835 | 31.4606 |
| −0.050 | 6.86×10¹⁹ | 10.8203 | −9.5389 | 0.6505 | 17.5894 | 5.2638 | 66.1350 |

Between those rows, the 1.0×10¹⁷ holes per cm³ of a net doping of 10¹⁷ have this σ/τ, in the same unit:

```
    0.016162    -0.014323     0.001091
   -0.014323     0.026113     0.007647
    0.001091     0.007647     0.097651
```

Dividing by ne²/mₑ = 0.2818, also in that unit, gives 1/m in 1/mₑ:

```
    0.05735    -0.05083     0.00387
   -0.05083     0.09267     0.02714
    0.00387     0.02714     0.34653
```

Its principal masses are 2.9 along [0 0 1], 7.9 along [−1 1 0] and over 30 along [1 1 0]. The conductivity mass of grains side by side is their harmonic mean, 6.04 mₑ. The Fermi level lies 0.220 eV from the edge, inside the gap, where one parabolic band of free electrons would hold 5.05×10¹⁵ per cm³. The density-of-states mass is therefore (1.00×10¹⁷/5.05×10¹⁵)^(2/3) = 7.32 mₑ.

With four different tenths of the k-points left out of the fit, though never the two at the edges, the conductivity mass is 6.042, 6.039, 6.040 and 6.050. Its largest change, 0.0082 mₑ, is taken as the error from the sampling.

For electrons at 300 K, BoltzTraP2 returned these densities and conductivities, with σ/τ in 10¹⁶ S/(m s):

| Fermi level into the band (eV) | Electrons per cm³ | xx | xy | xz | yy | yz | zz |
| --- | --- | --- | --- | --- | --- | --- | --- |
| −0.230 | 1.08×10¹⁶ | 0.0465 | −0.0034 | −0.0006 | 0.0129 | 0.0001 | 0.0016 |
| −0.210 | 2.34×10¹⁶ | 0.1008 | −0.0075 | −0.0014 | 0.0279 | 0.0002 | 0.0034 |
| −0.190 | 5.07×10¹⁶ | 0.2185 | −0.0162 | −0.0029 | 0.0605 | 0.0005 | 0.0074 |
| −0.170 | 1.10×10¹⁷ | 0.4735 | −0.0351 | −0.0064 | 0.1311 | 0.0010 | 0.0160 |
| −0.150 | 2.38×10¹⁷ | 1.0257 | −0.0760 | −0.0138 | 0.2840 | 0.0022 | 0.0346 |
| −0.130 | 5.15×10¹⁷ | 2.2206 | −0.1644 | −0.0299 | 0.6148 | 0.0047 | 0.0749 |
| −0.110 | 1.11×10¹⁸ | 4.8007 | −0.3556 | −0.0645 | 1.3290 | 0.0102 | 0.1615 |
| −0.090 | 2.40×10¹⁸ | 10.3469 | −0.7668 | −0.1385 | 2.8637 | 0.0218 | 0.3465 |
| −0.070 | 5.15×10¹⁸ | 22.1569 | −1.6436 | −0.2939 | 6.1295 | 0.0464 | 0.7352 |
| −0.050 | 1.09×10¹⁹ | 46.8226 | −3.4809 | −0.6097 | 12.9409 | 0.0963 | 1.5237 |
| −0.030 | 2.26×10¹⁹ | 96.4338 | −7.2020 | −1.2104 | 26.6060 | 0.1918 | 3.0184 |
| −0.010 | 4.48×10¹⁹ | 189.8120 | −14.3109 | −2.2251 | 52.2215 | 0.3544 | 5.5271 |
| +0.010 | 8.36×10¹⁹ | 348.7390 | −26.7892 | −3.6513 | 95.6360 | 0.5860 | 9.0086 |

Between those rows, the 1.0×10¹⁷ electrons per cm³ of a net doping of 10¹⁷ have this σ/τ, in the same unit:

```
    0.4310    -0.0319    -0.0058
   -0.0319     0.1193     0.0009
   -0.0058     0.0009     0.0145
```

Dividing by ne²/mₑ = 0.2818, also in that unit, gives 1/m in 1/mₑ:

```
    1.530    -0.113    -0.021
   -0.113     0.423     0.003
   -0.021     0.003     0.052
```

Its principal masses are 0.65 along [1 0 0], 2.4 along [0 1 0] and 19 along (0.01, 0.00, 1.00). The conductivity mass of grains side by side is their harmonic mean, 1.50 mₑ. The Fermi level lies 0.172 eV from the edge, inside the gap, where one parabolic band of free electrons would hold 3.18×10¹⁶ per cm³. The density-of-states mass is therefore (1.00×10¹⁷/3.18×10¹⁶)^(2/3) = 2.15 mₑ.

With four different tenths of the k-points left out of the fit, though never the two at the edges, the conductivity mass is 1.498, 1.496, 1.493 and 1.497. Its largest change, 0.0030 mₑ, is taken as the error from the sampling. BoltzTraP2's four fits and sums, for both carriers, took 15 s on 4 CPUs (AMD EPYC).

Hotter carriers reach further from the edge, where a band is no longer a parabola and other valleys begin:

| Carriers | T (K) | Lightest | Middle | Heaviest | Conductivity mass | Density-of-states mass |
| --- | --- | --- | --- | --- | --- | --- |
| holes | 300 | 2.86 | 7.87 | over 30 | 6.04 | 7.32 |
| holes | 600 | 4.25 | 12.5 | over 30 | 8.96 | 6.40 |
| holes | 900 | 5.68 | 16.6 | over 30 | 11.8 | 5.39 |
| electrons | 300 | 0.649 | 2.43 | 19.5 | 1.50 | 2.15 |
| electrons | 600 | 0.869 | 2.82 | over 30 | 1.97 | 2.36 |
| electrons | 900 | 1.12 | 3.15 | over 30 | 2.46 | 2.43 |

### The undoped crystal

A band holds carriers as N = 2(m kT/2πħ²)^(3/2) levels at its edge would, with m the density-of-states mass above. Heat then excites nᵢ = √(N_c N_v) exp(−E_g/2kT) of each kind. The gap is 3.391 + 1.983 = 5.374 eV, with the correction from the dielectric-dependent hybrid of r²SCAN, and is kept at its value for atoms at rest. Hybrids differ in how much exact exchange they mix in, and so in the gap. In the calculation of this polymorph's optics, HSE06 widens it by 4.136 − 3.365 = 0.771 eV. That would multiply nᵢ at 300 K by exp((1.983 − 0.771) eV/2kT), which is about 1.5×10¹⁰, and shows how uncertain nᵢ is.

| T (K) | N_c (per cm³) | N_v (per cm³) | E_g/2kT | nᵢ (per cm³) | Fermi level above the valence top (eV) |
| --- | --- | --- | --- | --- | --- |
| 300 | 7.89×10¹⁹ | 4.97×10²⁰ | 103.94 | 1.43×10⁻²⁵ | 2.711 |
| 600 | 2.58×10²⁰ | 1.15×10²¹ | 51.97 | 0.0146 | 2.726 |
| 900 | 4.94×10²⁰ | 1.63×10²¹ | 34.65 | 8.05×10⁵ | 2.733 |

### The Hall effect

With one kind of carrier alone, a Hall measurement gives n/r in place of the carriers' density n. With one time between collisions, the factor r is 1 for a single parabolic band, and departs from it where bands are warped or where light and heavy carriers conduct together. The sums were taken on a mesh of 75×75×55. For each carrier, S is the sum of v²(−∂f/∂E) along an axis, in 1/mₑ, and A is that of the slopes times the band's curvature in the plane of two axes, in 1/mₑ². For a field along axis 3, r₃ = A₁₂/(S₁S₂), and likewise for the others. None is given where the carriers would have to move along an axis with a mass over 3, since they would hop. A time that changes with energy would raise r. The fit and these sums took 6 s on 16 CPUs (AMD EPYC).

For electrons, axes 1, 2 and 3 lie along [−1 0 0], [0 1 0] and (0.01, 0.00, 1.00).

| T (K) | Per cm³ | S₁ | S₂ | S₃ | A₂₃ | A₁₃ | A₁₂ | r₃ |
| --- | --- | --- | --- | --- | --- | --- | --- | --- |
| 300 | 10¹⁷ | 1.541 | 0.4120 | 0.05134 | 0.02294 | 0.08301 | 0.6252 | 0.98 |
| 300 | 10¹⁹ | 1.536 | 0.4097 | 0.04946 | 0.02194 | 0.07966 | 0.6183 | 0.98 |
| 300 | 10²⁰ | 1.482 | 0.3908 | 0.03606 | 0.01489 | 0.05577 | 0.5591 | 0.97 |
| 600 | 10¹⁷ | 1.149 | 0.3562 | 0.02109 | 0.007807 | 0.02934 | 0.3284 | 0.81 |
| 600 | 10¹⁹ | 1.144 | 0.3556 | 0.02074 | 0.007632 | 0.02872 | 0.3249 | 0.80 |
| 600 | 10²⁰ | 1.103 | 0.3501 | 0.01794 | 0.006248 | 0.02377 | 0.2946 | 0.77 |
| 900 | 10¹⁷ | 0.8842 | 0.3222 | 0.01224 | 0.003778 | 0.01458 | 0.1668 | 0.59 |
| 900 | 10¹⁹ | 0.8813 | 0.3218 | 0.01212 | 0.003722 | 0.01438 | 0.1650 | 0.59 |
| 900 | 10²⁰ | 0.8555 | 0.3186 | 0.01112 | 0.003254 | 0.01267 | 0.1485 | 0.55 |

### Limits

A mass's error bar is its largest change when a tenth of the k-points is left out of the fit. That covers the sampling alone, and not the functional or the model. Along (0.01, 0.00, 1.00) the electrons' mass is over 3, so their motion that way would be by hopping, and band transport's values along it aren't to be believed. Spin–orbit coupling is left out of F1-1, though heavy elements make up much of a band edge in the run that relaxed the cell, so that side's mass is uncertain. No Boltzmann mobility is given for holes. The holes' conductivity mass is over 3 electron masses, so they would go only about an atomic spacing between collisions, and band transport doesn't describe them. No Boltzmann mobility is given for electrons. It would need the static permittivity and the elastic constants of this cell from DFT. Whether the crystal can be doped is a question for its defects.

